# Simulated properties of Cs3K4Hg9Au2Cl27, polymorph S2

The nominal charges in Cs3K4Hg9Au2Cl27 are Cs +1, K +1, Hg +2, Au +1 and Cl -1. A structure search gave the polymorphs and their orderings their names. “The learned potential” is the interatomic potential of that search. Our DFT code, like VASP, is a plane-wave DFT code. These logs supplement a report on the compound, whose other calculations supply the inputs that aren't derived here.

S2, an ordered state, as relaxed in r²SCAN+rVV10 with no U, in fractional coordinates:
P1; a 9.261, b 9.395, c 15.489, α 101.3, β 97.4, γ 93.9
Cs 0.132 0.371 0.769
Cs 0.589 0.684 0.336
Cs 0.283 0.806 0.630
K 0.700 0.096 0.184
K 0.802 0.475 0.050
K 0.023 0.963 0.937
K 0.474 0.260 0.476
Hg 0.637 0.384 0.771
Hg 0.246 0.960 0.205
Hg 0.416 0.716 0.013
Hg 0.323 0.361 0.089
Hg 0.837 0.047 0.568
Hg 0.044 0.867 0.379
Hg 0.961 0.410 0.446
Hg 0.495 0.097 0.912
Hg 0.770 0.661 0.639
Au 0.660 0.899 0.781
Au 0.082 0.450 0.275
Cl 0.911 0.715 0.495
Cl 0.367 0.035 0.060
Cl 0.254 0.293 0.294
Cl 0.915 0.611 0.248
Cl 0.001 0.942 0.139
Cl 0.839 0.512 0.863
Cl 0.472 0.014 0.301
Cl 0.810 0.092 0.764
Cl 0.266 0.771 0.406
Cl 0.436 0.256 0.677
Cl 0.853 0.012 0.360
Cl 0.810 0.355 0.608
Cl 0.540 0.594 0.551
Cl 0.588 0.969 0.532
Cl 0.086 0.307 0.010
Cl 0.092 0.087 0.580
Cl 0.564 0.388 0.165
Cl 0.987 0.741 0.737
Cl 0.290 0.660 0.162
Cl 0.514 0.709 0.805
Cl 0.473 0.399 0.930
Cl 0.186 0.682 0.926
Cl 0.263 0.044 0.823
Cl 0.726 0.346 0.364
Cl 0.737 0.127 0.991
Cl 0.190 0.437 0.533
Cl 0.658 0.766 0.086
Cs has 9 to 11 Cl at 3.38–3.97 Å; K has 7 or 8 Cl at 3.04–3.58 Å; Hg has 2 or 3 Cl at 2.31–2.82 Å (uncounted ones from 2.83); Au has 2 Cl at 2.27–2.30 Å.
By those neighbours, the Cs polyhedra share corners, edges and faces with one another and form sheets; the K polyhedra share corners and edges with one another and form sheets; no two Hg share an anion; no two Au share an anion. All the bonds between cations and anions together form a three-dimensional network.

A calculation below may use another cell or other axes, or relax the structure again.

## Charges and bonding of Cs3K4Hg9Au2Cl27 in polymorph S2

It is one ordered structure, in space group P1.

Bader's analysis divides space at the surfaces across which the electron density has no gradient, so that each nucleus has a basin. The basins were found in the density of all electrons, rebuilt from the projector-augmented waves, with the weights of Yu and Trinkle in critic2. The smooth valence density was then added up in them, since a grid can't resolve the cusps at the nuclei.

The cell has 45 atoms, and these vectors in Å, which fix the axes x, y and z and all fractional coordinates: a₁ = (9.2602, -0.0641, 0.0713); a₂ = (-0.5669, 9.3774, 0.0222); a₃ = (-2.1199, -3.2116, 15.0038). The density is that of r²SCAN+rVV10 in VASP at 600 eV, on a 3×3×2 mesh of k-points, and is tabulated on a grid of 144×144×240 points.

```
       N       E                     dE             d eps       ncg     rms          rms(c)
DAV:   1    -0.860067162306E+03   -0.86007E+03   -0.97391E+00  7845   0.152E+01    0.838E+00
DAV:   2    -0.860053683313E+03    0.13479E-01   -0.60704E-01 10320   0.442E+00    0.509E+00
DAV:   3    -0.860061490959E+03   -0.78076E-02   -0.16510E-01 10395   0.235E+00    0.115E+00
DAV:   4    -0.860059474711E+03    0.20162E-02   -0.27028E-02  9810   0.121E+00    0.871E-01
DAV:   5    -0.860059932750E+03   -0.45804E-03   -0.82417E-03 10815   0.343E-01    0.263E-01
DAV:   6    -0.860059857977E+03    0.74774E-04   -0.94002E-04 10185   0.288E-01    0.148E-01
DAV:   7    -0.860059896187E+03   -0.38210E-04   -0.39520E-04  8220   0.827E-02    0.705E-02
DAV:   8    -0.860059875415E+03    0.20771E-04   -0.61613E-05  6480   0.672E-02    0.154E-02
DAV:   9    -0.860059875832E+03   -0.41685E-06   -0.35900E-05  5415   0.215E-02
   1 F= -.86005988E+03 E0= -.86005988E+03  d E =-.587280E-25
```

This is critic2's table, with the atoms in order of atomic number. Volumes are in bohr³, each of 0.14818 Å³. The last column has the valence electrons in each basin, and the columns cp, ncp and mult, which label the sites, aren't used. Nor are Pop and Lap, the sums of the whole density and its Laplacian, which the cusps spoil.

```
* Integrated atomic properties
# Integrable properties 1 to 4
# Id   cp   ncp   Name  Z   mult     Volume            Pop             Lap          electrons
  1    1    1      Cl   17  --   1.88429472E+02  1.81822229E+01  2.85385515E-01  7.65143370E+00
  2    2    2      Cl   17  --   1.92457903E+02  1.79483925E+01  2.88188953E+00  7.65602043E+00
  3    3    3      Cl   17  --   2.29194429E+02  1.70837161E+01  4.01268065E-01  7.52007383E+00
  4    4    4      Cl   17  --   1.96353695E+02  1.74377426E+01  2.43346466E-01  7.51585993E+00
  5    5    5      Cl   17  --   2.41152122E+02  1.73447568E+01 -2.04621746E+00  7.51647647E+00
  6    6    6      Cl   17  --   2.19538084E+02  1.76898612E+01 -1.37547842E+00  7.48737400E+00
  7    7    7      Cl   17  --   2.03095028E+02  1.91967695E+01 -8.57712338E-01  7.53258791E+00
  8    8    8      Cl   17  --   2.02436505E+02  1.72096953E+01  8.10045649E-01  7.50969626E+00
  9    9    9      Cl   17  --   2.04759891E+02  1.73880854E+01 -6.83232362E-01  7.48516711E+00
  10   10   10     Cl   17  --   2.13590547E+02  1.72746999E+01 -7.78570208E-01  7.48990182E+00
  11   11   11     Cl   17  --   2.08555512E+02  1.72791040E+01  5.29733367E-01  7.49274996E+00
  12   12   12     Cl   17  --   1.97367105E+02  1.78265172E+01  2.10487130E+00  7.67064164E+00
  13   13   13     Cl   17  --   2.05415637E+02  1.71549940E+01  1.12463670E+00  7.51416694E+00
  14   14   14     Cl   17  --   2.07839753E+02  1.71011474E+01 -2.67233280E-01  7.50639859E+00
  15   15   15     Cl   17  --   2.30891037E+02  1.72058459E+01  9.00115830E-01  7.52365501E+00
  16   16   16     Cl   17  --   2.11563713E+02  1.72275176E+01 -7.05229530E-02  7.50892666E+00
  17   17   17     Cl   17  --   2.00167421E+02  1.73815698E+01  4.98051688E-01  7.53132554E+00
  18   18   18     Cl   17  --   2.08963076E+02  1.75865655E+01 -6.80247508E-01  7.49807184E+00
  19   19   19     Cl   17  --   2.05721186E+02  1.82240342E+01  1.68507649E+00  7.62609848E+00
  20   20   20     Cl   17  --   2.16456011E+02  1.92498245E+01  9.97251586E+00  7.49954207E+00
  21   21   21     Cl   17  --   1.98731889E+02  1.75672588E+01  8.30639288E-01  7.66407619E+00
  22   22   22     Cl   17  --   2.16468812E+02  1.76478113E+01 -2.28803279E-01  7.51205477E+00
  23   23   23     Cl   17  --   2.09426941E+02  1.72391689E+01  3.50713782E-02  7.51924893E+00
  24   24   24     Cl   17  --   2.03818345E+02  1.70995451E+01  4.81663991E-01  7.51074210E+00
  25   25   25     Cl   17  --   2.13951484E+02  1.79061318E+01 -7.39817556E-01  7.53645301E+00
  26   26   26     Cl   17  --   2.21967656E+02  1.77786689E+01 -1.26606940E-01  7.49823680E+00
  27   27   27     Cl   17  --   2.31523559E+02  1.71488373E+01  1.31702295E+00  7.52449033E+00
  28   28   28     K    19  --   1.43297314E+02  1.88598781E+01  8.71551076E-01  8.13229893E+00
  29   29   29     K    19  --   1.47472743E+02  1.76051127E+01 -1.52456744E-01  8.13152184E+00
  30   30   30     K    19  --   1.49527243E+02  1.77858735E+01  6.39185729E-01  8.12327684E+00
  31   31   31     K    19  --   1.50357137E+02  1.78124914E+01  4.08534639E-01  8.12319093E+00
  32   32   32     Cs   55  --   2.54314866E+02  5.21932585E+01  8.67529999E-02  8.11735028E+00
  33   33   33     Cs   55  --   2.44133650E+02  5.22459542E+01 -3.12232444E+00  8.12219668E+00
  34   34   34     Cs   55  --   2.42443119E+02  5.27792307E+01  1.05736483E+00  8.12991660E+00
  35   35   35     Au   79  --   1.88705318E+02  7.38695519E+01  1.52263606E-01  1.87169640E+01
  36   36   36     Au   79  --   2.09055256E+02  8.21588312E+01 -7.38297139E-01  1.86947934E+01
  37   37   37     Hg   80  --   1.57653367E+02  7.57630395E+01 -8.08606731E-01  1.91341451E+01
  38   38   38     Hg   80  --   1.54648703E+02  7.52678222E+01 -6.45599792E-01  1.91255975E+01
  39   39   39     Hg   80  --   1.52153024E+02  1.04474298E+02 -1.23237265E+01  1.91247150E+01
  40   40   40     Hg   80  --   1.50364007E+02  7.37378494E+01 -1.16049416E+00  1.91103104E+01
  41   41   41     Hg   80  --   1.51890468E+02  7.34863605E+01 -1.57502717E+00  1.91245485E+01
  42   42   42     Hg   80  --   1.64894548E+02  7.85106229E+01  8.97963655E-01  1.91433749E+01
  43   43   43     Hg   80  --   1.60171751E+02  8.03301440E+01  1.70933053E-01  1.91463955E+01
  44   44   44     Hg   80  --   1.52844114E+02  7.90787375E+01  3.11009149E-01  1.91436982E+01
  45   45   45     Hg   80  --   1.49731080E+02  8.23580674E+01 -3.15917846E-01  1.91542336E+01
------------------------------------------------------------------------------------------------
  Sum                            8.80349452E+03  1.58369761E+03  6.51895204E-12  4.69999999E+02
```

critic2 took 16.0 s, reading the grids included, with 16 threads (Intel(R) Xeon(R) Processor).

The basins hold 470.000 of the cell's 470 valence electrons, and fill 1304.54 of its 1304.54 Å³. An atom's charge is the valence count that the calculation gives it, less the electrons N in its basin. Its radius is that of a sphere of the basin's volume.

| Site | Atoms | Fractional position | Valence | N | Charge (e) | Volume (Å³) | Radius (Å) |
| --- | --- | --- | --- | --- | --- | --- | --- |
| Cs1 | 1 | 0.132 0.371 0.769 | 9 | 8.117 | +0.883 | 37.69 | 2.08 |
| Cs2 | 1 | 0.589 0.684 0.336 | 9 | 8.122 | +0.878 | 36.18 | 2.05 |
| Cs3 | 1 | 0.283 0.806 0.630 | 9 | 8.130 | +0.870 | 35.93 | 2.05 |
| K1 | 1 | 0.700 0.096 0.184 | 9 | 8.132 | +0.868 | 21.23 | 1.72 |
| K2 | 1 | 0.802 0.475 0.050 | 9 | 8.132 | +0.868 | 21.85 | 1.73 |
| K3 | 1 | 0.023 0.963 0.937 | 9 | 8.123 | +0.877 | 22.16 | 1.74 |
| K4 | 1 | 0.474 0.260 0.476 | 9 | 8.123 | +0.877 | 22.28 | 1.75 |
| Hg1 | 1 | 0.637 0.384 0.771 | 20 | 19.134 | +0.866 | 23.36 | 1.77 |
| Hg2 | 1 | 0.246 0.960 0.205 | 20 | 19.126 | +0.874 | 22.92 | 1.76 |
| Hg3 | 1 | 0.416 0.716 0.013 | 20 | 19.125 | +0.875 | 22.55 | 1.75 |
| Hg4 | 1 | 0.323 0.361 0.089 | 20 | 19.110 | +0.890 | 22.28 | 1.75 |
| Hg5 | 1 | 0.837 0.047 0.568 | 20 | 19.125 | +0.875 | 22.51 | 1.75 |
| Hg6 | 1 | 0.044 0.867 0.379 | 20 | 19.143 | +0.857 | 24.43 | 1.80 |
| Hg7 | 1 | 0.961 0.410 0.446 | 20 | 19.146 | +0.854 | 23.74 | 1.78 |
| Hg8 | 1 | 0.495 0.097 0.912 | 20 | 19.144 | +0.856 | 22.65 | 1.76 |
| Hg9 | 1 | 0.770 0.661 0.639 | 20 | 19.154 | +0.846 | 22.19 | 1.74 |
| Au1 | 1 | 0.660 0.899 0.781 | 19 | 18.717 | +0.283 | 27.96 | 1.88 |
| Au2 | 1 | 0.082 0.450 0.275 | 19 | 18.695 | +0.305 | 30.98 | 1.95 |
| Cl1 | 1 | 0.911 0.715 0.495 | 7 | 7.651 | -0.651 | 27.92 | 1.88 |
| Cl2 | 1 | 0.367 0.035 0.060 | 7 | 7.656 | -0.656 | 28.52 | 1.90 |
| Cl3 | 1 | 0.254 0.293 0.294 | 7 | 7.520 | -0.520 | 33.96 | 2.01 |
| Cl4 | 1 | 0.915 0.611 0.248 | 7 | 7.516 | -0.516 | 29.10 | 1.91 |
| Cl5 | 1 | 0.001 0.942 0.139 | 7 | 7.516 | -0.516 | 35.74 | 2.04 |
| Cl6 | 1 | 0.839 0.512 0.863 | 7 | 7.487 | -0.487 | 32.53 | 1.98 |
| Cl7 | 1 | 0.472 0.014 0.301 | 7 | 7.533 | -0.533 | 30.10 | 1.93 |
| Cl8 | 1 | 0.810 0.092 0.764 | 7 | 7.510 | -0.510 | 30.00 | 1.93 |
| Cl9 | 1 | 0.266 0.771 0.406 | 7 | 7.485 | -0.485 | 30.34 | 1.93 |
| Cl10 | 1 | 0.436 0.256 0.677 | 7 | 7.490 | -0.490 | 31.65 | 1.96 |
| Cl11 | 1 | 0.853 0.012 0.360 | 7 | 7.493 | -0.493 | 30.90 | 1.95 |
| Cl12 | 1 | 0.810 0.355 0.608 | 7 | 7.671 | -0.671 | 29.25 | 1.91 |
| Cl13 | 1 | 0.540 0.594 0.551 | 7 | 7.514 | -0.514 | 30.44 | 1.94 |
| Cl14 | 1 | 0.588 0.969 0.532 | 7 | 7.506 | -0.506 | 30.80 | 1.94 |
| Cl15 | 1 | 0.086 0.307 0.010 | 7 | 7.524 | -0.524 | 34.21 | 2.01 |
| Cl16 | 1 | 0.092 0.087 0.580 | 7 | 7.509 | -0.509 | 31.35 | 1.96 |
| Cl17 | 1 | 0.564 0.388 0.165 | 7 | 7.531 | -0.531 | 29.66 | 1.92 |
| Cl18 | 1 | 0.987 0.741 0.737 | 7 | 7.498 | -0.498 | 30.97 | 1.95 |
| Cl19 | 1 | 0.290 0.660 0.162 | 7 | 7.626 | -0.626 | 30.48 | 1.94 |
| Cl20 | 1 | 0.514 0.709 0.805 | 7 | 7.500 | -0.500 | 32.08 | 1.97 |
| Cl21 | 1 | 0.473 0.399 0.930 | 7 | 7.664 | -0.664 | 29.45 | 1.92 |
| Cl22 | 1 | 0.186 0.682 0.926 | 7 | 7.512 | -0.512 | 32.08 | 1.97 |
| Cl23 | 1 | 0.263 0.044 0.823 | 7 | 7.519 | -0.519 | 31.03 | 1.95 |
| Cl24 | 1 | 0.726 0.346 0.364 | 7 | 7.511 | -0.511 | 30.20 | 1.93 |
| Cl25 | 1 | 0.737 0.127 0.991 | 7 | 7.537 | -0.537 | 31.70 | 1.96 |
| Cl26 | 1 | 0.190 0.437 0.533 | 7 | 7.498 | -0.498 | 32.89 | 1.99 |
| Cl27 | 1 | 0.658 0.766 0.086 | 7 | 7.524 | -0.524 | 34.31 | 2.02 |

For an error bar the charges were found again in r²SCAN with lighter settings: 500 eV, a 2×2×1 mesh, a grid of 120×120×192 points and no rVV10.

```
* Integrated atomic properties
# Integrable properties 1 to 4
# Id   cp   ncp   Name  Z   mult     Volume            Pop             Lap          electrons
  1    1    1      Cl   17  --   1.88400215E+02  1.80007500E+01 -4.42919740E-01  7.65279014E+00
  2    2    2      Cl   17  --   1.92421427E+02  1.73660424E+01  2.44410840E-01  7.65754004E+00
  3    3    3      Cl   17  --   2.29277879E+02  1.69599349E+01  1.30641214E+00  7.52222899E+00
  4    4    4      Cl   17  --   1.96293574E+02  1.70112197E+01  1.83251192E+00  7.51724812E+00
  5    5    5      Cl   17  --   2.41097844E+02  1.74051793E+01 -1.93016856E+00  7.51746487E+00
  6    6    6      Cl   17  --   2.19459347E+02  1.69185770E+01 -1.45652885E-01  7.48772368E+00
  7    7    7      Cl   17  --   2.03057776E+02  1.71641249E+01  2.17194773E-01  7.53363272E+00
  8    8    8      Cl   17  --   2.02390838E+02  1.71671748E+01 -6.73710435E-01  7.51119674E+00
  9    9    9      Cl   17  --   2.04696877E+02  1.74768674E+01 -1.13236248E+00  7.48617611E+00
  10   10   10     Cl   17  --   2.13548607E+02  1.74875278E+01 -1.43535011E-01  7.49038100E+00
  11   11   11     Cl   17  --   2.08506356E+02  1.70410092E+01  1.75833292E+00  7.49380147E+00
  12   12   12     Cl   17  --   1.97339531E+02  1.71236482E+01  1.16551335E+00  7.67225785E+00
  13   13   13     Cl   17  --   2.05467438E+02  1.75638526E+01  3.17936716E-01  7.51521321E+00
  14   14   14     Cl   17  --   2.07783866E+02  1.70595454E+01  3.17278289E+00  7.50713797E+00
  15   15   15     Cl   17  --   2.30915056E+02  1.80095860E+01 -1.31563013E+00  7.52479361E+00
  16   16   16     Cl   17  --   2.11669319E+02  1.70645052E+01 -1.24081601E-01  7.51021907E+00
  17   17   17     Cl   17  --   2.00093065E+02  1.69454380E+01  6.05038415E-01  7.53234742E+00
  18   18   18     Cl   17  --   2.08940062E+02  1.68430851E+01 -1.31725835E+00  7.49909127E+00
  19   19   19     Cl   17  --   2.05626146E+02  1.89612398E+01  6.84556985E-01  7.62735554E+00
  20   20   20     Cl   17  --   2.16433293E+02  1.69885026E+01 -1.26624326E+00  7.50140742E+00
  21   21   21     Cl   17  --   1.98660333E+02  1.74118143E+01  2.49402648E-02  7.66565967E+00
  22   22   22     Cl   17  --   2.16483555E+02  1.74251358E+01 -5.44330848E-01  7.51324078E+00
  23   23   23     Cl   17  --   2.09351987E+02  1.72809096E+01  2.20471414E+00  7.52013162E+00
  24   24   24     Cl   17  --   2.03786765E+02  1.73900891E+01 -1.41811075E+00  7.51160844E+00
  25   25   25     Cl   17  --   2.13873434E+02  1.71113591E+01  1.13642178E+00  7.53772149E+00
  26   26   26     Cl   17  --   2.21957144E+02  1.68503364E+01  1.03346483E+00  7.49918491E+00
  27   27   27     Cl   17  --   2.31699613E+02  1.74091290E+01 -5.32337363E-02  7.52590724E+00
  28   28   28     K    19  --   1.43356842E+02  1.75997633E+01 -8.00524524E-01  8.13059449E+00
  29   29   29     K    19  --   1.47581943E+02  1.77340427E+01 -2.12129822E-01  8.12990709E+00
  30   30   30     K    19  --   1.49681118E+02  1.80359448E+01  4.26881299E-01  8.12175357E+00
  31   31   31     K    19  --   1.50492537E+02  1.81767461E+01  2.18457470E-01  8.12146053E+00
  32   32   32     Cs   55  --   2.54421017E+02  5.12939499E+01  5.59900281E-01  8.11571336E+00
  33   33   33     Cs   55  --   2.44249563E+02  5.17991847E+01 -2.64315464E-01  8.12067563E+00
  34   34   34     Cs   55  --   2.42465782E+02  5.99829698E+01  1.88556264E-01  8.12793055E+00
  35   35   35     Au   79  --   1.88683480E+02  9.29137098E+01 -4.35732862E+00  1.87156150E+01
  36   36   36     Au   79  --   2.08940434E+02  9.37751263E+01  4.82075392E+00  1.86930319E+01
  37   37   37     Hg   80  --   1.57653415E+02  7.89757218E+01 -6.24016209E-02  1.91321452E+01
  38   38   38     Hg   80  --   1.54698534E+02  7.22869723E+01 -1.81785465E-01  1.91238644E+01
  39   39   39     Hg   80  --   1.52126712E+02  7.50755616E+01 -1.32811790E-01  1.91226926E+01
  40   40   40     Hg   80  --   1.50362429E+02  7.66058302E+01 -3.26745747E+00  1.91083090E+01
  41   41   41     Hg   80  --   1.51875498E+02  7.34800468E+01 -2.75388186E-01  1.91223211E+01
  42   42   42     Hg   80  --   1.64857506E+02  7.62743324E+01  1.54883844E+00  1.91413648E+01
  43   43   43     Hg   80  --   1.60166130E+02  7.24222854E+01 -4.20966621E+00  1.91446036E+01
  44   44   44     Hg   80  --   1.52935917E+02  7.21842591E+01  6.94296563E-01  1.91420985E+01
  45   45   45     Hg   80  --   1.49714316E+02  7.18562701E+01  1.09130769E-01  1.91524531E+01
------------------------------------------------------------------------------------------------
  Sum                            8.80349452E+03  1.55790930E+03 -2.91735802E-11  4.69999996E+02
```

critic2 took 6.6 s, reading the grids included, with 16 threads (Intel(R) Xeon(R) Processor).

Then they were found with those settings in the hybrid HSE06.

```
       N       E                     dE             d eps       ncg     rms          rms(c)
DAV:   1    -0.147593247508E+03   -0.14759E+03   -0.52038E+00  2715   0.113E+01    0.217E+01
DAV:   2    -0.147670481950E+03   -0.77234E-01   -0.56526E-01  3420   0.296E+00    0.188E+01
DAV:   3    -0.147666330633E+03    0.41513E-02   -0.47144E-02  3720   0.932E-01    0.151E+01
DAV:   4    -0.147662268623E+03    0.40620E-02   -0.76038E-03  2220   0.368E-01    0.114E+01
DAV:   5    -0.147661003757E+03    0.12649E-02   -0.32221E-03  1530   0.254E-01    0.868E+00
DAV:   6    -0.147660677246E+03    0.32651E-03   -0.25617E-03  1515   0.266E-01    0.660E+00
DAV:   7    -0.147660672181E+03    0.50657E-05   -0.17090E-03  1230   0.243E-01    0.500E+00
DAV:   8    -0.147660754453E+03   -0.82272E-04   -0.13202E-03  1200   0.253E-01    0.384E+00
DAV:   9    -0.147660874120E+03   -0.11967E-03   -0.11944E-03  1200   0.214E-01    0.291E+00
DAV:  10    -0.147660979558E+03   -0.10544E-03   -0.90067E-04  1200   0.228E-01    0.226E+00
DAV:  11    -0.147661074778E+03   -0.95220E-04   -0.76563E-04  1200   0.167E-01    0.173E+00
DAV:  12    -0.147661137199E+03   -0.62421E-04   -0.49088E-04  1200   0.172E-01    0.134E+00
DAV:  13    -0.147661181441E+03   -0.44242E-04   -0.35868E-04  1200   0.124E-01    0.105E+00
DAV:  14    -0.147661210074E+03   -0.28633E-04   -0.24383E-04  1200   0.119E-01
   1 F= -.14766121E+03 E0= -.14766121E+03  d E =-.872549E-38
```

```
* Integrated atomic properties
# Integrable properties 1 to 4
# Id   cp   ncp   Name  Z   mult     Volume            Pop             Lap          electrons
  1    1    1      Cl   17  --   1.89084067E+02  1.80137504E+01 -4.23702281E-01  7.66593076E+00
  2    2    2      Cl   17  --   1.93052107E+02  1.73795808E+01  6.73098165E-02  7.67071474E+00
  3    3    3      Cl   17  --   2.30267410E+02  1.69738702E+01  1.80593123E+00  7.53591217E+00
  4    4    4      Cl   17  --   1.96691937E+02  1.70215766E+01  1.82922367E+00  7.52724398E+00
  5    5    5      Cl   17  --   2.41376230E+02  1.74130313E+01 -1.38914938E+00  7.52519774E+00
  6    6    6      Cl   17  --   2.19750589E+02  1.69256217E+01 -1.55934970E-01  7.49488674E+00
  7    7    7      Cl   17  --   2.03149071E+02  1.71707532E+01  2.41461035E-01  7.54005568E+00
  8    8    8      Cl   17  --   2.03102967E+02  1.71802543E+01 -5.88705603E-01  7.52405884E+00
  9    9    9      Cl   17  --   2.05211091E+02  1.74858383E+01 -1.11603550E+00  7.49532928E+00
  10   10   10     Cl   17  --   2.13871236E+02  1.74946509E+01 -1.34740935E-01  7.49787212E+00
  11   11   11     Cl   17  --   2.09172238E+02  1.70514041E+01  1.60505169E+00  7.50455200E+00
  12   12   12     Cl   17  --   1.98074835E+02  1.71381540E+01  1.22712989E+00  7.68692863E+00
  13   13   13     Cl   17  --   2.05732906E+02  1.75705117E+01  2.98088054E-01  7.52203135E+00
  14   14   14     Cl   17  --   2.08131379E+02  1.70671206E+01  4.34814320E+00  7.51503458E+00
  15   15   15     Cl   17  --   2.31268646E+02  1.80167759E+01 -1.33739626E+00  7.53172269E+00
  16   16   16     Cl   17  --   2.12251771E+02  1.70734578E+01 -1.25809098E-01  7.51966240E+00
  17   17   17     Cl   17  --   2.00209768E+02  1.69520333E+01  6.20210477E-01  7.53845013E+00
  18   18   18     Cl   17  --   2.09239175E+02  1.68505393E+01 -1.25189673E+00  7.50673029E+00
  19   19   19     Cl   17  --   2.06331249E+02  1.89766357E+01  5.84245656E-01  7.64237765E+00
  20   20   20     Cl   17  --   2.17401120E+02  1.70021970E+01 -9.72219398E-01  7.51485693E+00
  21   21   21     Cl   17  --   1.99387858E+02  1.74268526E+01 -3.67298283E-02  7.68045476E+00
  22   22   22     Cl   17  --   2.16635143E+02  1.74327377E+01 -4.88940160E-01  7.52065270E+00
  23   23   23     Cl   17  --   2.09605066E+02  1.72872518E+01  2.10388604E+00  7.52640664E+00
  24   24   24     Cl   17  --   2.03989869E+02  1.73968953E+01 -1.35691740E+00  7.51851343E+00
  25   25   25     Cl   17  --   2.14026963E+02  1.71176807E+01  1.12685483E+00  7.54362400E+00
  26   26   26     Cl   17  --   2.22216013E+02  1.68572573E+01  1.04773067E+00  7.50655807E+00
  27   27   27     Cl   17  --   2.32004143E+02  1.74159628E+01 -2.28977693E-02  7.53240889E+00
  28   28   28     K    19  --   1.43775934E+02  1.75994072E+01 -7.97393157E-01  8.13005461E+00
  29   29   29     K    19  --   1.48002134E+02  1.77339723E+01 -1.94330926E-01  8.12946648E+00
  30   30   30     K    19  --   1.50142652E+02  1.80356242E+01  4.09801896E-01  8.12118615E+00
  31   31   31     K    19  --   1.50957496E+02  1.81764782E+01  2.27938724E-01  8.12131772E+00
  32   32   32     Cs   55  --   2.54112607E+02  5.12913901E+01  6.48597632E-01  8.11323513E+00
  33   33   33     Cs   55  --   2.43884798E+02  5.17965272E+01 -2.64300509E-01  8.11763938E+00
  34   34   34     Cs   55  --   2.42040580E+02  5.99802849E+01  2.58438273E-01  8.12522789E+00
  35   35   35     Au   79  --   1.87863203E+02  9.29051264E+01 -5.17933586E+00  1.87086509E+01
  36   36   36     Au   79  --   2.07783730E+02  9.37644705E+01  4.28326446E+00  1.86836263E+01
  37   37   37     Hg   80  --   1.56411747E+02  7.89500045E+01 -2.13197697E-01  1.91066371E+01
  38   38   38     Hg   80  --   1.53469251E+02  7.22620091E+01 -3.34164962E-01  1.90988171E+01
  39   39   39     Hg   80  --   1.50943500E+02  7.50506732E+01 -1.48777104E-01  1.90975921E+01
  40   40   40     Hg   80  --   1.49174479E+02  7.65796506E+01 -3.36833845E+00  1.90819908E+01
  41   41   41     Hg   80  --   1.50705530E+02  7.34546968E+01 -3.41448573E-01  1.90971933E+01
  42   42   42     Hg   80  --   1.63635892E+02  7.62498554E+01  8.80179996E-01  1.91171304E+01
  43   43   43     Hg   80  --   1.58825312E+02  7.23950767E+01 -3.90111171E+00  1.91176210E+01
  44   44   44     Hg   80  --   1.51812804E+02  7.21580028E+01  6.33816899E-01  1.91159136E+01
  45   45   45     Hg   80  --   1.48718022E+02  7.18322827E+01 -1.03829880E-01  1.91285285E+01
------------------------------------------------------------------------------------------------
  Sum                            8.80349452E+03  1.55790793E+03 -6.64748812E-12  4.69999996E+02
```

The error bar is the root of the sum of the squares of the two changes in each element's mean. It covers the settings and the choice between these two functionals, and not the choice of how to divide space.

| Element | First run (e) | Lighter settings (e) | HSE06 (e) | ± |
| --- | --- | --- | --- | --- |
| Cs | +0.877 | +0.879 | +0.881 | 0.003 |
| K | +0.872 | +0.874 | +0.874 | 0.002 |
| Hg | +0.866 | +0.868 | +0.893 | 0.025 |
| Au | +0.294 | +0.296 | +0.304 | 0.008 |
| Cl | -0.537 | -0.538 | -0.548 | 0.010 |

Hirshfeld's rule divides space otherwise. It shares the density at each point among the atoms in proportion to their free, neutral densities, and usually gives smaller charges. Here it was applied to the smooth valence density of the first run.

```
* Integrated atomic properties
# Integrable properties 1 to 4
# Id   cp   ncp   Name  Z   mult     Volume            Pop             Lap          electrons
  1    1    1      Cl   17  --   1.54951734E+02  1.78071730E+01 -7.87123579E-01  7.27816893E+00
  2    2    2      Cl   17  --   1.55617056E+02  1.75576992E+01 -8.11343770E-01  7.26726392E+00
  3    3    3      Cl   17  --   1.80254066E+02  1.67651513E+01 -4.70000447E-01  7.20277346E+00
  4    4    4      Cl   17  --   1.62810263E+02  1.70952871E+01 -5.31073244E-01  7.17535870E+00
  5    5    5      Cl   17  --   1.87177461E+02  1.70036865E+01 -5.98323340E-01  7.17774418E+00
  6    6    6      Cl   17  --   1.76105350E+02  1.73589570E+01 -5.62266796E-01  7.15898609E+00
  7    7    7      Cl   17  --   1.65791117E+02  1.88362624E+01 -6.79021579E-01  7.17504117E+00
  8    8    8      Cl   17  --   1.65770450E+02  1.68749395E+01 -5.28656483E-01  7.17640533E+00
  9    9    9      Cl   17  --   1.69384301E+02  1.70669810E+01 -5.56301899E-01  7.16620696E+00
  10   10   10     Cl   17  --   1.74855653E+02  1.69403348E+01 -5.75547136E-01  7.15804746E+00
  11   11   11     Cl   17  --   1.70655628E+02  1.69455416E+01 -5.64202108E-01  7.16147399E+00
  12   12   12     Cl   17  --   1.59863706E+02  1.74485129E+01 -8.05153811E-01  7.29442193E+00
  13   13   13     Cl   17  --   1.68360617E+02  1.68061306E+01 -6.39511486E-01  7.16804052E+00
  14   14   14     Cl   17  --   1.71453398E+02  1.67616830E+01 -5.99699927E-01  7.16948872E+00
  15   15   15     Cl   17  --   1.81998049E+02  1.68447657E+01 -6.50760009E-01  7.16524213E+00
  16   16   16     Cl   17  --   1.72313815E+02  1.68941822E+01 -5.99073381E-01  7.17774696E+00
  17   17   17     Cl   17  --   1.64179388E+02  1.70204719E+01 -6.62914341E-01  7.17320384E+00
  18   18   18     Cl   17  --   1.71054980E+02  1.72516464E+01 -6.08154938E-01  7.16560328E+00
  19   19   19     Cl   17  --   1.67703067E+02  1.78794503E+01 -7.01750915E-01  7.28291115E+00
  20   20   20     Cl   17  --   1.76139753E+02  1.89445979E+01 -4.79098934E-01  7.19550195E+00
  21   21   21     Cl   17  --   1.61128214E+02  1.71890695E+01 -8.03746822E-01  7.28768796E+00
  22   22   22     Cl   17  --   1.75635266E+02  1.73185316E+01 -5.80300259E-01  7.18515743E+00
  23   23   23     Cl   17  --   1.71921107E+02  1.68879459E+01 -6.60518266E-01  7.17071630E+00
  24   24   24     Cl   17  --   1.66927934E+02  1.67463044E+01 -6.40404476E-01  7.16034122E+00
  25   25   25     Cl   17  --   1.69729740E+02  1.75315057E+01 -7.01535005E-01  7.16487778E+00
  26   26   26     Cl   17  --   1.78508302E+02  1.74421118E+01 -6.08046699E-01  7.16413722E+00
  27   27   27     Cl   17  --   1.81160108E+02  1.67877700E+01 -6.41062873E-01  7.16619209E+00
  28   28   28     K    19  --   2.54526459E+02  1.95824348E+01  1.91384409E+00  8.84705371E+00
  29   29   29     K    19  --   2.69984415E+02  1.83191297E+01  1.89312533E+00  8.83799768E+00
  30   30   30     K    19  --   2.69070205E+02  1.85056826E+01  1.93038794E+00  8.83554017E+00
  31   31   31     K    19  --   2.68106773E+02  1.85308653E+01  1.91700261E+00  8.83390655E+00
  32   32   32     Cs   55  --   3.60990148E+02  5.29351395E+01  2.17552250E+00  8.85248957E+00
  33   33   33     Cs   55  --   3.41368030E+02  5.29970032E+01  2.21989462E+00  8.86638565E+00
  34   34   34     Cs   55  --   3.50527521E+02  5.35289403E+01  2.20227047E+00  8.87258518E+00
  35   35   35     Au   79  --   1.91536322E+02  7.40187917E+01 -2.71069851E-01  1.88669385E+01
  36   36   36     Au   79  --   2.07160144E+02  8.23306475E+01 -2.19947744E-01  1.88669873E+01
  37   37   37     Hg   80  --   1.91737696E+02  7.61898604E+01  3.33278057E-01  1.95598096E+01
  38   38   38     Hg   80  --   1.90124692E+02  7.57150094E+01  4.00179134E-01  1.95714959E+01
  39   39   39     Hg   80  --   1.87574813E+02  1.04927170E+02  3.96746392E-01  1.95763414E+01
  40   40   40     Hg   80  --   1.85195662E+02  7.41892107E+01  4.05842932E-01  1.95604545E+01
  41   41   41     Hg   80  --   1.84738373E+02  7.39332505E+01  3.71756226E-01  1.95702785E+01
  42   42   42     Hg   80  --   1.93798933E+02  7.89387263E+01  3.17271464E-01  1.95701825E+01
  43   43   43     Hg   80  --   1.93635394E+02  8.07555322E+01  3.65586264E-01  1.95705351E+01
  44   44   44     Hg   80  --   1.82457025E+02  7.95059578E+01  3.52772100E-01  1.95698151E+01
  45   45   45     Hg   80  --   1.79511390E+02  8.27875624E+01  3.41129991E-01  1.95824610E+01
------------------------------------------------------------------------------------------------
  Sum                            8.80349452E+03  1.58369761E+03 -1.62767655E-09  4.69999999E+02
```

critic2 took 30.5 s, reading the grids included, with 16 threads (Intel(R) Xeon(R) Processor).

| Element | Valence | Mean N | Hirshfeld charge (e) | Bader charge (e) |
| --- | --- | --- | --- | --- |
| Cs | 9 | 8.864 | +0.136 | +0.877 |
| K | 9 | 8.839 | +0.161 | +0.872 |
| Hg | 20 | 19.570 | +0.430 | +0.866 |
| Au | 19 | 18.867 | +0.133 | +0.294 |
| Cl | 7 | 7.192 | -0.192 | -0.537 |

The nominal charges are oxidation states that were assumed with the composition, and not calculated, so they need not be this structure's. Against them the mean Bader charges are Cs +0.88 for +1 (88%), K +0.87 for +1 (87%), Hg +0.87 for +2 (43%), Au +0.29 for +1 (29%) and Cl -0.54 for -1 (54%).

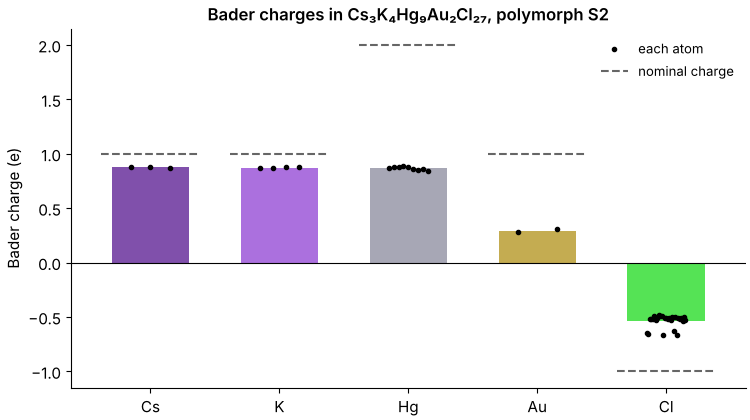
The Bader charge of each atom (dots) and each element's mean (bars), with the assumed nominal charges (dashed).

Neighbours are pairs with no third atom in the sphere that they span, and within 1.2 times either atom's nearest distance, with each distance scaled by the two covalent radii. A contact with under a fifth of the density of the densest one between the same elements is left out, as is one whose line dips twice. Along each pair's straight line the density of all electrons was interpolated, and its least value found. That lies close to the bond critical point of an unbent bond. It is low where closed shells touch, and higher where electrons are shared. Its place divides the distance into two radii.

| Pair | Distance (Å) | In the cell | Least density (e/Å³) | First radius (Å) | Second radius (Å) |
| --- | --- | --- | --- | --- | --- |
| Au2–Cl3 | 2.271 | 1 | 0.742 | 1.14 | 1.14 |
| Au1–Cl20 | 2.280 | 1 | 0.731 | 1.14 | 1.14 |
| Au2–Cl4 | 2.288 | 1 | 0.710 | 1.14 | 1.14 |
| Au1–Cl8 | 2.297 | 1 | 0.700 | 1.15 | 1.15 |
| Hg1–Cl10 | 2.313 | 1 | 0.694 | 1.16 | 1.16 |
| Hg1–Cl6 | 2.315 | 1 | 0.693 | 1.16 | 1.16 |
| Hg6–Cl9 | 2.319 | 1 | 0.685 | 1.16 | 1.16 |
| Hg6–Cl11 | 2.329 | 1 | 0.671 | 1.16 | 1.16 |
| Hg5–Cl14 | 2.334 | 1 | 0.663 | 1.17 | 1.17 |
| Hg7–Cl26 | 2.334 | 1 | 0.664 | 1.17 | 1.17 |
| Hg3–Cl22 | 2.339 | 1 | 0.656 | 1.17 | 1.17 |
| Hg9–Cl18 | 2.344 | 1 | 0.652 | 1.17 | 1.17 |
| Hg5–Cl16 | 2.345 | 1 | 0.647 | 1.17 | 1.17 |
| Hg3–Cl27 | 2.347 | 1 | 0.645 | 1.17 | 1.17 |
| Hg7–Cl24 | 2.347 | 1 | 0.647 | 1.17 | 1.17 |
| Hg4–Cl15 | 2.348 | 1 | 0.644 | 1.17 | 1.17 |
| Hg2–Cl5 | 2.349 | 1 | 0.642 | 1.17 | 1.17 |
| Hg9–Cl13 | 2.349 | 1 | 0.644 | 1.17 | 1.17 |
| Hg4–Cl17 | 2.355 | 1 | 0.634 | 1.18 | 1.18 |
| Hg8–Cl23 | 2.363 | 1 | 0.625 | 1.18 | 1.18 |
| Hg2–Cl7 | 2.366 | 1 | 0.620 | 1.18 | 1.18 |
| Hg8–Cl25 | 2.381 | 1 | 0.601 | 1.19 | 1.19 |
| Hg8–Cl21 | 2.822 | 1 | 0.241 | 1.41 | 1.41 |
| Hg9–Cl1 | 2.829 | 1 | 0.233 | 1.41 | 1.41 |
| Hg2–Cl2 | 2.831 | 1 | 0.230 | 1.42 | 1.42 |
| Hg3–Cl19 | 2.832 | 1 | 0.238 | 1.42 | 1.42 |
| Hg2–Cl19 | 2.841 | 1 | 0.229 | 1.42 | 1.42 |
| Hg8–Cl2 | 2.846 | 1 | 0.225 | 1.42 | 1.42 |
| Hg6–Cl1 | 2.852 | 1 | 0.222 | 1.43 | 1.43 |
| Hg4–Cl19 | 2.861 | 1 | 0.220 | 1.43 | 1.43 |
| Hg5–Cl12 | 2.865 | 1 | 0.217 | 1.43 | 1.43 |
| Hg9–Cl12 | 2.880 | 1 | 0.211 | 1.44 | 1.44 |
| Hg3–Cl2 | 3.026 | 1 | 0.159 | 1.51 | 1.51 |
| Hg4–Cl2 | 3.067 | 1 | 0.147 | 1.53 | 1.53 |
| Hg7–Au2 | 3.076 | 1 | 0.185 | 1.51 | 1.57 |
| Hg8–Au1 | 3.091 | 1 | 0.176 | 1.51 | 1.58 |
| Hg9–Au1 | 3.141 | 1 | 0.160 | 1.54 | 1.60 |
| K2–Cl6 | 3.042 | 1 | 0.098 | 1.43 | 1.61 |
| K2–Cl4 | 3.095 | 1 | 0.087 | 1.45 | 1.64 |
| K2–Cl27 | 3.103 | 1 | 0.085 | 1.46 | 1.64 |
| K1–Cl7 | 3.106 | 1 | 0.085 | 1.46 | 1.65 |
| K1–Cl25 | 3.114 | 1 | 0.084 | 1.46 | 1.65 |
| K3–Cl22 | 3.116 | 1 | 0.083 | 1.46 | 1.65 |
| K4–Cl13 | 3.118 | 1 | 0.082 | 1.47 | 1.65 |
| K3–Cl23 | 3.147 | 1 | 0.077 | 1.48 | 1.67 |
| K1–Cl27 | 3.148 | 1 | 0.077 | 1.48 | 1.67 |
| K1–Cl17 | 3.151 | 1 | 0.077 | 1.48 | 1.67 |
| K2–Cl17 | 3.165 | 1 | 0.074 | 1.49 | 1.68 |
| K1–Cl11 | 3.169 | 1 | 0.070 | 1.49 | 1.68 |
| K4–Cl10 | 3.181 | 1 | 0.072 | 1.50 | 1.69 |
| K4–Cl7 | 3.195 | 1 | 0.070 | 1.50 | 1.69 |
| K3–Cl15 | 3.196 | 1 | 0.070 | 1.50 | 1.69 |
| K3–Cl5 | 3.204 | 1 | 0.069 | 1.51 | 1.70 |
| K2–Cl25 | 3.216 | 1 | 0.067 | 1.51 | 1.70 |
| K2–Cl15 | 3.219 | 1 | 0.064 | 1.51 | 1.71 |
| K4–Cl24 | 3.225 | 1 | 0.065 | 1.52 | 1.71 |
| K4–Cl14 | 3.227 | 1 | 0.067 | 1.52 | 1.71 |
| K1–Cl24 | 3.253 | 1 | 0.061 | 1.53 | 1.72 |
| K3–Cl25 | 3.272 | 1 | 0.057 | 1.54 | 1.73 |
| K1–Cl5 | 3.313 | 1 | 0.051 | 1.56 | 1.76 |
| K2–Cl21 | 3.319 | 1 | 0.056 | 1.53 | 1.79 |
| K4–Cl26 | 3.334 | 1 | 0.050 | 1.57 | 1.77 |
| K3–Cl18 | 3.338 | 1 | 0.050 | 1.57 | 1.77 |
| K4–Cl3 | 3.348 | 1 | 0.049 | 1.57 | 1.77 |
| K1–Cl2 | 3.369 | 1 | 0.049 | 1.55 | 1.82 |
| K3–Cl2 | 3.446 | 1 | 0.042 | 1.59 | 1.86 |
| K4–Cl12 | 3.452 | 1 | 0.042 | 1.59 | 1.86 |
| K3–Cl8 | 3.577 | 1 | 0.032 | 1.65 | 1.93 |
| Cs1–Cl22 | 3.377 | 1 | 0.089 | 1.72 | 1.65 |
| Cs3–Cl23 | 3.393 | 1 | 0.087 | 1.73 | 1.66 |
| Cs2–Cl9 | 3.405 | 1 | 0.077 | 1.77 | 1.63 |
| Cs3–Cl13 | 3.406 | 1 | 0.084 | 1.74 | 1.67 |
| Cs3–Cl9 | 3.409 | 1 | 0.085 | 1.74 | 1.67 |
| Cs2–Cl17 | 3.414 | 1 | 0.083 | 1.74 | 1.67 |
| Cs3–Cl16 | 3.422 | 1 | 0.082 | 1.75 | 1.68 |
| Cs1–Cl10 | 3.452 | 1 | 0.077 | 1.76 | 1.69 |
| Cs3–Cl18 | 3.454 | 1 | 0.076 | 1.76 | 1.69 |
| Cs1–Cl6 | 3.469 | 1 | 0.075 | 1.77 | 1.70 |
| Cs2–Cl7 | 3.476 | 1 | 0.073 | 1.77 | 1.70 |
| Cs3–Cl26 | 3.505 | 1 | 0.070 | 1.79 | 1.72 |
| Cs1–Cl16 | 3.510 | 1 | 0.069 | 1.79 | 1.72 |
| Cs2–Cl4 | 3.526 | 1 | 0.066 | 1.80 | 1.73 |
| Cs3–Cl20 | 3.537 | 1 | 0.067 | 1.80 | 1.73 |
| Cs2–Cl1 | 3.567 | 1 | 0.064 | 1.82 | 1.75 |
| Cs2–Cl19 | 3.577 | 1 | 0.062 | 1.82 | 1.75 |
| Cs2–Cl24 | 3.577 | 1 | 0.060 | 1.82 | 1.75 |
| Cs1–Cl23 | 3.589 | 1 | 0.058 | 1.83 | 1.76 |
| Cs1–Cl12 | 3.611 | 1 | 0.058 | 1.84 | 1.77 |
| Cs2–Cl14 | 3.636 | 1 | 0.054 | 1.85 | 1.78 |
| Cs2–Cl13 | 3.663 | 1 | 0.051 | 1.87 | 1.79 |
| Cs1–Cl21 | 3.724 | 1 | 0.046 | 1.90 | 1.82 |
| Cs2–Cl11 | 3.735 | 1 | 0.045 | 1.90 | 1.83 |
| Cs3–Cl1 | 3.746 | 1 | 0.045 | 1.91 | 1.84 |
| Cs3–Cl14 | 3.747 | 1 | 0.040 | 1.91 | 1.84 |
| Cs1–Cl8 | 3.815 | 1 | 0.033 | 1.98 | 1.83 |
| Cs1–Cl18 | 3.904 | 1 | 0.032 | 1.99 | 1.91 |
| Cs1–Cl26 | 3.911 | 1 | 0.031 | 1.99 | 1.92 |
| Cs1–Cl15 | 3.968 | 1 | 0.028 | 2.02 | 1.94 |
| Cs3–Au1 | 3.891 | 1 | 0.044 | 1.95 | 1.95 |
| K3–Au1 | 3.819 | 1 | 0.026 | 1.72 | 2.10 |
| Cs2–Hg6 | 4.363 | 1 | 0.023 | 2.14 | 2.23 |

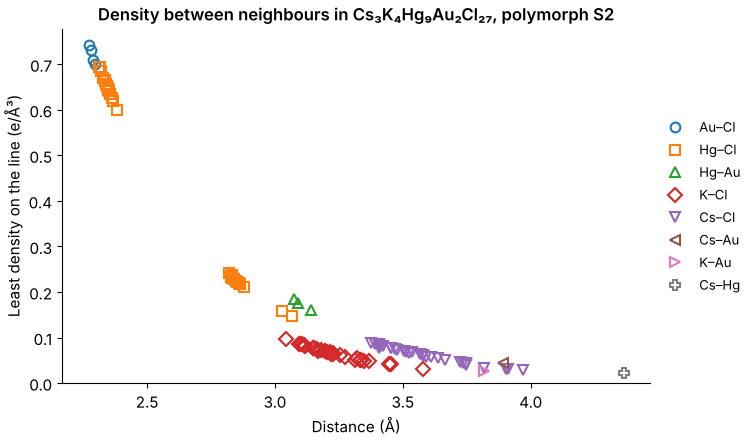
The least electron density on the straight line between each pair of neighbours, against their distance.

This is the density in e/Å³ along the densest contact of each pair of elements, against the share of the way from the first atom to the second.

| Share | Au–Cl, 2.27 Å | Hg–Cl, 2.31 Å | Hg–Au, 3.08 Å | K–Cl, 3.04 Å | Cs–Cl, 3.38 Å | Cs–Au, 3.89 Å | K–Au, 3.82 Å | Cs–Hg, 4.36 Å |
| --- | --- | --- | --- | --- | --- | --- | --- | --- |
| 0.15 | 46.3 | 42 | 16.4 | 4.22 | 10.3 | 5.23 | 3.11 | 3.14 |
| 0.20 | 16.5 | 16.5 | 6.71 | 2.75 | 2.77 | 1.73 | 1.42 | 1.24 |
| 0.25 | 8.19 | 8.2 | 2.69 | 1.43 | 1.36 | 0.892 | 0.541 | 0.588 |
| 0.30 | 4.03 | 3.94 | 1.15 | 0.672 | 0.771 | 0.446 | 0.196 | 0.255 |
| 0.35 | 2.04 | 1.96 | 0.551 | 0.308 | 0.416 | 0.21 | 0.074 | 0.106 |
| 0.40 | 1.17 | 1.12 | 0.301 | 0.153 | 0.22 | 0.0997 | 0.0341 | 0.0468 |
| 0.45 | 0.827 | 0.785 | 0.205 | 0.101 | 0.124 | 0.0547 | 0.0257 | 0.0266 |
| 0.50 | 0.742 | 0.694 | 0.187 | 0.106 | 0.0899 | 0.0439 | 0.0321 | 0.0231 |
| 0.55 | 0.807 | 0.749 | 0.228 | 0.155 | 0.101 | 0.0551 | 0.0524 | 0.029 |
| 0.60 | 0.98 | 0.91 | 0.344 | 0.26 | 0.159 | 0.0926 | 0.0974 | 0.0456 |
| 0.65 | 1.25 | 1.17 | 0.609 | 0.453 | 0.286 | 0.179 | 0.194 | 0.0849 |
| 0.70 | 1.59 | 1.5 | 1.21 | 0.783 | 0.535 | 0.381 | 0.419 | 0.183 |
| 0.75 | 1.93 | 1.84 | 2.69 | 1.28 | 0.973 | 0.928 | 1.02 | 0.47 |
| 0.80 | 2.67 | 2.51 | 6.4 | 1.88 | 1.61 | 2.59 | 2.81 | 1.45 |
| 0.85 | 8.32 | 7.61 | 15.6 | 2.73 | 2.28 | 7.87 | 8.34 | 5.29 |

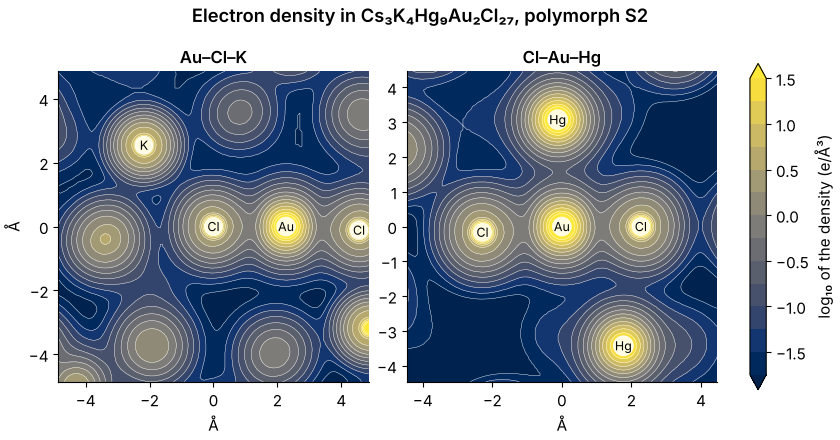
The density of all electrons in planes through Au–Cl–K and Cl–Au–Hg, with contours a quarter of a decade apart. Atoms within 0.35 Å of a plane are labelled.

The electron localisation function, ELF, is near 1 where electrons pair, 0.5 in a uniform gas, and near 0 between closed shells. It was found from the smooth valence orbitals on a grid of 56×56×96 points, so it is only qualitative near a nucleus, and means nothing inside the cores. These are its values along the same lines.

| Share | Au–Cl | Hg–Cl | Hg–Au | K–Cl | Cs–Cl | Cs–Au | K–Au | Cs–Hg |
| --- | --- | --- | --- | --- | --- | --- | --- | --- |
| 0.25 | 0.57 | 0.55 | 0.51 | 0.86 | 0.90 | 0.90 | 0.80 | 0.88 |
| 0.30 | 0.47 | 0.46 | 0.43 | 0.79 | 0.89 | 0.85 | 0.56 | 0.77 |
| 0.35 | 0.34 | 0.35 | 0.33 | 0.49 | 0.81 | 0.70 | 0.15 | 0.45 |
| 0.40 | 0.23 | 0.26 | 0.22 | 0.13 | 0.56 | 0.30 | 0.02 | 0.08 |
| 0.45 | 0.21 | 0.24 | 0.14 | 0.03 | 0.16 | 0.05 | 0.01 | 0.01 |
| 0.50 | 0.34 | 0.34 | 0.14 | 0.08 | 0.05 | 0.03 | 0.04 | 0.01 |
| 0.55 | 0.57 | 0.56 | 0.23 | 0.37 | 0.10 | 0.07 | 0.13 | 0.02 |
| 0.60 | 0.76 | 0.73 | 0.33 | 0.73 | 0.42 | 0.17 | 0.24 | 0.05 |
| 0.65 | 0.83 | 0.80 | 0.39 | 0.86 | 0.76 | 0.28 | 0.31 | 0.11 |
| 0.70 | 0.82 | 0.80 | 0.45 | 0.90 | 0.87 | 0.34 | 0.37 | 0.20 |
| 0.75 | 0.77 | 0.75 | 0.52 | 0.91 | 0.90 | 0.43 | 0.45 | 0.30 |

| Pair | Mean ELF where the density is least |
| --- | --- |
| Au–Cl | 0.33 |
| Hg–Cl | 0.25 |
| Hg–Au | 0.12 |
| K–Cl | 0.02 |
| Cs–Cl | 0.03 |
| Cs–Au | 0.03 |
| K–Au | 0.01 |
| Cs–Hg | 0.01 |

Its maxima above 0.6 that lie over 0.45 Å from every nucleus mark bonding pairs, lone pairs, or the closed outer shell of an anion or a cation. One this close to a heavy atom can lie inside its core. In a void with almost no density the function is unreliable. Those over 0.5 Å beyond the nearest atom's covalent radius aren't listed. This is the highest beside each site.

| Nearest site | ELF | Fractional position | Distance (Å) | Next nearest | Its distance (Å) |
| --- | --- | --- | --- | --- | --- |
| Cs2 | 0.91 | 0.589 0.696 0.281 | 0.88 | Cl17 | 3.07 |
| Cs1 | 0.91 | 0.107 0.375 0.823 | 0.89 | Cl6 | 2.95 |
| Cl6 | 0.91 | 0.911 0.482 0.844 | 0.81 | Cs1 | 2.66 |
| Cl14 | 0.91 | 0.589 0.911 0.490 | 0.77 | Hg5 | 2.58 |
| Cs3 | 0.91 | 0.268 0.768 0.677 | 0.90 | Cl18 | 2.88 |
| Cl4 | 0.91 | 0.839 0.589 0.260 | 0.78 | Au2 | 2.68 |
| Cl5 | 0.91 | 0.982 0.857 0.125 | 0.79 | Hg2 | 2.62 |
| Cl24 | 0.91 | 0.732 0.286 0.323 | 0.78 | K1 | 2.48 |
| Cl10 | 0.91 | 0.429 0.179 0.688 | 0.78 | Hg1 | 2.64 |
| Cl13 | 0.91 | 0.482 0.643 0.573 | 0.79 | Cs3 | 2.61 |
| Cl18 | 0.91 | 0.964 0.786 0.781 | 0.79 | K3 | 2.62 |
| Cl20 | 0.91 | 0.446 0.696 0.771 | 0.75 | Au1 | 2.62 |
| Cl26 | 0.91 | 0.232 0.375 0.510 | 0.78 | K4 | 2.63 |
| Cl7 | 0.91 | 0.482 0.946 0.323 | 0.78 | Hg2 | 2.69 |
| Cl17 | 0.91 | 0.571 0.446 0.208 | 0.77 | Cs2 | 2.66 |
| Cl8 | 0.91 | 0.875 0.107 0.802 | 0.77 | Au1 | 2.64 |
| Cl9 | 0.91 | 0.304 0.768 0.365 | 0.76 | Hg6 | 2.65 |
| Cl25 | 0.91 | 0.786 0.089 0.958 | 0.77 | K3 | 2.60 |
| Cl16 | 0.91 | 0.107 0.161 0.562 | 0.81 | Hg5 | 2.67 |
| Cl23 | 0.91 | 0.268 0.982 0.781 | 0.79 | Cs3 | 2.61 |
| Cl11 | 0.91 | 0.875 0.071 0.333 | 0.78 | Hg6 | 2.70 |
| Cl22 | 0.91 | 0.196 0.661 0.875 | 0.79 | Hg3 | 2.70 |
| Cl15 | 0.91 | 0.036 0.375 0.021 | 0.82 | K2 | 2.47 |
| Cl3 | 0.91 | 0.321 0.339 0.323 | 0.77 | Au2 | 2.60 |
| Cl27 | 0.91 | 0.696 0.696 0.073 | 0.77 | K2 | 2.34 |
| Cl19 | 0.90 | 0.357 0.661 0.198 | 0.78 | Cs2 | 2.80 |
| Cl1 | 0.89 | 0.982 0.732 0.531 | 0.80 | Hg9 | 2.86 |
| Cl2 | 0.89 | 0.286 0.018 0.031 | 0.81 | K3 | 2.63 |
| Cl21 | 0.89 | 0.411 0.411 0.896 | 0.76 | Cs1 | 2.99 |
| Cl12 | 0.89 | 0.875 0.357 0.646 | 0.78 | Cs1 | 2.83 |
| K2 | 0.88 | 0.839 0.536 0.042 | 0.69 | Cl6 | 2.73 |
| K4 | 0.88 | 0.429 0.196 0.469 | 0.69 | Cl7 | 2.91 |
| K3 | 0.88 | 0.089 0.964 0.958 | 0.66 | Cl2 | 2.80 |
| K1 | 0.88 | 0.643 0.107 0.156 | 0.67 | Cl2 | 2.76 |
| Au1 | 0.64 | 0.679 0.946 0.802 | 0.50 | Cl8 | 2.00 |
| Au2 | 0.64 | 0.071 0.482 0.250 | 0.54 | Cl4 | 1.95 |
| Hg2 | 0.60 | 0.196 0.964 0.208 | 0.47 | Cl5 | 1.96 |
| Hg9 | 0.60 | 0.786 0.696 0.667 | 0.49 | Cl18 | 2.01 |
| Hg8 | 0.60 | 0.464 0.071 0.885 | 0.48 | Cl23 | 1.96 |
| Hg6 | 0.60 | 0.036 0.911 0.365 | 0.51 | Cl11 | 2.00 |
| Hg7 | 0.60 | 0.911 0.393 0.448 | 0.49 | Cl24 | 1.97 |
| Hg3 | 0.60 | 0.393 0.714 0.042 | 0.52 | Cl19 | 2.32 |
| Hg5 | 0.60 | 0.804 0.018 0.542 | 0.50 | Cl14 | 2.00 |

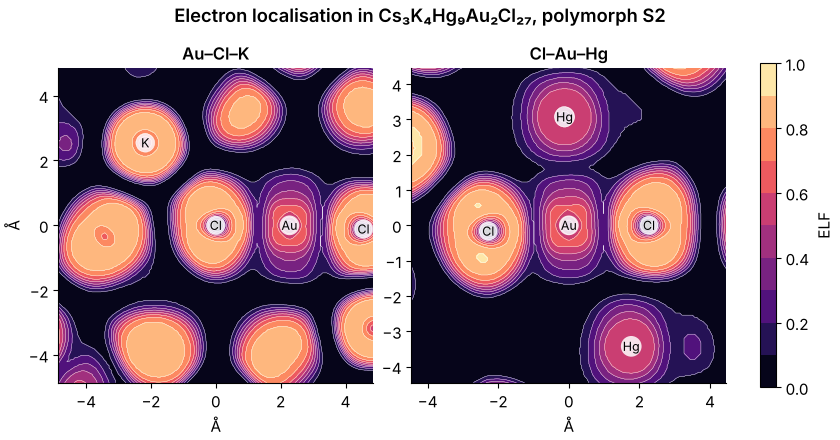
The electron localisation function of the valence electrons in planes through Au–Cl–K and Cl–Au–Hg. Atoms within 0.35 Å of a plane are labelled, and values inside their cores mean nothing. Any specks or ragged edges where the density is low are numerical noise.

VASP averages an electron's electrostatic energy in the smooth density over a small sphere round each nucleus. Between atoms of one element, a lower energy tends to bind the core electrons more tightly. It isn't a core level, which also feels exchange and correlation, and the true shape of the atom's own shells inside its sphere. So calculated core levels can split by more or less. These are VASP's values in eV, with the atoms in order of atomic number.

```
 average (electrostatic) potential at core
       1-150.9497       2-150.9939       3-151.3701       4-151.5403       5-151.4767
       6-151.6098       7-151.4970       8-151.7235       9-151.6032      10-151.6520
      11-151.8492      12-150.8270      13-151.5649      14-151.5428      15-151.5397
      16-151.6107      17-151.4428      18-151.5262      19-150.6379      20-151.5326
      21-150.8412      22-151.2754      23-151.5425      24-151.5574      25-151.7233
      26-151.4976      27-151.4769      28 -83.5324      29 -83.4674      30 -83.6282
      31 -83.6194      32 -75.2618      33 -75.1329      34 -75.1680      35 -97.1110
      36 -96.6224      37 -98.8840      38 -98.6768      39 -98.5122      40 -98.6238
      41 -98.7742      42 -98.9601      43 -98.7790      44 -98.8831      45 -98.8663
```

| Site | Energy at the core (eV) | Below the element's mean (eV) | Madelung potential of the Bader charges (V) | Of the nominal charges (V) |
| --- | --- | --- | --- | --- |
| Cs1 | -75.262 | +0.07 | -6.18 | -8.69 |
| Cs2 | -75.133 | -0.05 | -6.33 | -8.97 |
| Cs3 | -75.168 | -0.02 | -5.92 | -8.32 |
| K1 | -83.532 | -0.03 | -6.59 | -9.61 |
| K2 | -83.467 | -0.09 | -6.61 | -9.43 |
| K3 | -83.628 | +0.07 | -6.56 | -9.22 |
| K4 | -83.619 | +0.06 | -6.67 | -9.90 |
| Hg1 | -98.884 | +0.11 | -7.01 | -14.55 |
| Hg2 | -98.677 | -0.10 | -7.44 | -15.00 |
| Hg3 | -98.512 | -0.26 | -7.55 | -14.94 |
| Hg4 | -98.624 | -0.15 | -7.62 | -14.75 |
| Hg5 | -98.774 | 0.00 | -7.11 | -14.53 |
| Hg6 | -98.960 | +0.19 | -6.85 | -14.43 |
| Hg7 | -98.779 | +0.01 | -6.98 | -14.20 |
| Hg8 | -98.883 | +0.11 | -6.65 | -13.12 |
| Hg9 | -98.866 | +0.09 | -6.72 | -13.43 |
| Au1 | -97.111 | +0.24 | -2.06 | -5.48 |
| Au2 | -96.622 | -0.24 | -3.34 | -7.76 |
| Cl1 | -150.950 | -0.47 | +5.72 | +11.10 |
| Cl2 | -150.994 | -0.43 | +5.80 | +11.01 |
| Cl3 | -151.370 | -0.05 | +3.81 | +8.37 |
| Cl4 | -151.540 | +0.12 | +3.89 | +8.13 |
| Cl5 | -151.477 | +0.05 | +4.18 | +7.89 |
| Cl6 | -151.610 | +0.19 | +4.08 | +8.02 |
| Cl7 | -151.497 | +0.07 | +4.40 | +7.36 |
| Cl8 | -151.724 | +0.30 | +4.32 | +9.79 |
| Cl9 | -151.603 | +0.18 | +3.99 | +8.27 |
| Cl10 | -151.652 | +0.23 | +4.17 | +8.03 |
| Cl11 | -151.849 | +0.43 | +4.57 | +9.35 |
| Cl12 | -150.827 | -0.60 | +5.67 | +10.43 |
| Cl13 | -151.565 | +0.14 | +4.43 | +8.24 |
| Cl14 | -151.543 | +0.12 | +4.34 | +8.22 |
| Cl15 | -151.540 | +0.12 | +4.41 | +8.14 |
| Cl16 | -151.611 | +0.19 | +4.40 | +8.63 |
| Cl17 | -151.443 | +0.02 | +4.52 | +8.10 |
| Cl18 | -151.526 | +0.10 | +4.13 | +8.29 |
| Cl19 | -150.638 | -0.78 | +4.74 | +9.58 |
| Cl20 | -151.533 | +0.11 | +4.10 | +9.66 |
| Cl21 | -150.841 | -0.58 | +5.67 | +10.58 |
| Cl22 | -151.275 | -0.15 | +3.84 | +7.32 |
| Cl23 | -151.542 | +0.12 | +4.59 | +8.53 |
| Cl24 | -151.557 | +0.14 | +4.23 | +7.78 |
| Cl25 | -151.723 | +0.30 | +5.04 | +9.14 |
| Cl26 | -151.498 | +0.08 | +3.99 | +7.63 |
| Cl27 | -151.477 | +0.05 | +4.30 | +7.80 |

The Madelung potentials are Ewald sums over point charges at the other nuclei. A higher one binds electrons more tightly, but it leaves out the atom's own charge and the shapes of its neighbours, so it need not follow small shifts. Their energy, E = ½ Σ qV, is -1.80 eV per atom with the Bader charges and -6.34 with the nominal ones.

## Thermal expansion and heat capacity of polymorph S2

The phonons here are calculated in the learned interatomic potential that was used for the structure search.

A harmonic crystal doesn't expand. A real one does because its frequencies change with strain, so that straining it can lower the phonons' free energy at the cost of some elastic energy. Two routes are taken. The first expands to first order about the static structure, which gives every direction. The second finds the least of the free energy over several volumes, which also gives the bulk modulus against temperature, but it keeps the static shape of the cell at each volume. Neither includes the change of frequency that the phonons' own amplitudes bring.

### Polymorph S2

The structure (P1, 45 atoms) was taken from DFT and relaxed again in the learned potential, since phonons need a structure at rest in the forces that are used. Its volume went from 28.990 to 29.113 Å³ per atom, a change of 0.4%, and the furthest that an atom moved within the cell was 0.178 Å. The conventional cell is then a = 9.249, b = 9.443 and c = 15.537 Å, with α = 101.7°, β = 98.3° and γ = 93.1°.

The force constants come from moving each of the 45 atoms of the primitive cell by ±0.02 Å along three axes, in a supercell of 225 atoms whose shortest repeat is 19.7 Å. On a mesh of 8×8×6 wave vectors, which avoids Γ, the frequencies reach 11.40 THz and average 3.72 THz. The lowest is 0.08 THz, so none is imaginary.

The mesh's modes are spread as follows, per atom of the crystal. Each mode is divided among the elements by their shares of its kinetic energy.

| Frequency (THz) | All | Cl | K | Cs | Au | Hg |
| --- | --- | --- | --- | --- | --- | --- |
| 0.00 to 0.38 | 0.0304 | 0.0078 | 0.0008 | 0.0024 | 0.0029 | 0.0166 |
| 0.38 to 0.76 | 0.1858 | 0.0440 | 0.0038 | 0.0184 | 0.0240 | 0.0956 |
| 0.76 to 1.14 | 0.3141 | 0.0643 | 0.0074 | 0.0338 | 0.0403 | 0.1684 |
| 1.14 to 1.52 | 0.2912 | 0.0681 | 0.0121 | 0.0504 | 0.0264 | 0.1343 |
| 1.52 to 1.90 | 0.2008 | 0.0812 | 0.0181 | 0.0348 | 0.0093 | 0.0573 |
| 1.90 to 2.28 | 0.2002 | 0.1078 | 0.0272 | 0.0247 | 0.0050 | 0.0354 |
| 2.28 to 2.66 | 0.2013 | 0.1238 | 0.0449 | 0.0102 | 0.0034 | 0.0189 |
| 2.66 to 3.04 | 0.1825 | 0.1341 | 0.0299 | 0.0074 | 0.0025 | 0.0087 |
| 3.04 to 3.42 | 0.1860 | 0.1444 | 0.0260 | 0.0070 | 0.0030 | 0.0055 |
| 3.42 to 3.80 | 0.1848 | 0.1472 | 0.0257 | 0.0052 | 0.0024 | 0.0044 |
| 3.80 to 4.18 | 0.1594 | 0.1332 | 0.0191 | 0.0028 | 0.0015 | 0.0027 |
| 4.18 to 4.56 | 0.1470 | 0.1251 | 0.0171 | 0.0018 | 0.0008 | 0.0021 |
| 4.56 to 4.94 | 0.0944 | 0.0752 | 0.0171 | 0.0006 | 0.0003 | 0.0012 |
| 4.94 to 5.32 | 0.0934 | 0.0811 | 0.0111 | 0.0003 | 0.0001 | 0.0007 |
| 5.32 to 5.70 | 0.0397 | 0.0328 | 0.0063 | 0.0001 | 0.0001 | 0.0004 |
| 8.36 to 8.74 | 0.0222 | 0.0221 | 0.0000 | 0.0000 | 0.0000 | 0.0001 |
| 8.74 to 9.12 | 0.0571 | 0.0568 | 0.0000 | 0.0000 | 0.0000 | 0.0001 |
| 9.12 to 9.50 | 0.0763 | 0.0758 | 0.0000 | 0.0000 | 0.0001 | 0.0003 |
| 9.50 to 9.88 | 0.0878 | 0.0866 | 0.0000 | 0.0000 | 0.0010 | 0.0002 |
| 9.88 to 10.26 | 0.0233 | 0.0182 | 0.0000 | 0.0000 | 0.0000 | 0.0051 |
| 10.26 to 10.64 | 0.0889 | 0.0680 | 0.0000 | 0.0000 | 0.0057 | 0.0152 |
| 10.64 to 11.02 | 0.0889 | 0.0684 | 0.0000 | 0.0000 | 0.0043 | 0.0161 |
| 11.02 to 11.40 | 0.0444 | 0.0339 | 0.0000 | 0.0000 | 0.0000 | 0.0105 |

#### Heat capacity and entropy

With x = hν/kT, a mode adds k·x²eˣ/(eˣ − 1)² to the heat capacity, k[x/(eˣ − 1) − ln(1 − e⁻ˣ)] to the entropy, and hν/2 + kT ln(1 − e⁻ˣ) to the free energy. These are averaged over the mesh, and given per atom. The mean square frequency is 23.27 THz², which corresponds to a Debye temperature of (h/k)·√(5⟨ν²⟩/3) = 299 K.

| T (K) | Free energy (meV) | Energy (meV) | Entropy (k) | Cv (k) | Cv (J/(g K)) |
| --- | --- | --- | --- | --- | --- |
| 0 | 23.09 | 23.09 | 0.0000 | 0.0000 | 0.0000 |
| 30 | 22.40 | 24.26 | 0.7213 | 1.0360 | 0.1044 |
| 40 | 21.63 | 25.30 | 1.0638 | 1.3487 | 0.1360 |
| 50 | 20.57 | 26.57 | 1.3926 | 1.5972 | 0.1610 |
| 75 | 16.76 | 30.50 | 2.1270 | 2.0152 | 0.2032 |
| 100 | 11.49 | 35.14 | 2.7446 | 2.2727 | 0.2291 |
| 125 | 4.99 | 40.24 | 3.2716 | 2.4474 | 0.2467 |
| 150 | −2.56 | 45.65 | 3.7294 | 2.5707 | 0.2592 |
| 200 | −20.33 | 57.09 | 4.4924 | 2.7252 | 0.2747 |
| 250 | −41.06 | 69.04 | 5.1106 | 2.8118 | 0.2835 |
| 300 | −64.23 | 81.27 | 5.6283 | 2.8640 | 0.2887 |
| 350 | −89.46 | 93.69 | 6.0725 | 2.8976 | 0.2921 |
| 400 | −116.48 | 106.23 | 6.4609 | 2.9202 | 0.2944 |
| 450 | −145.07 | 118.85 | 6.8059 | 2.9362 | 0.2960 |
| 500 | −175.08 | 131.52 | 7.1158 | 2.9478 | 0.2972 |
| 600 | −238.79 | 157.00 | 7.6548 | 2.9632 | 0.2987 |
| 700 | −306.77 | 182.58 | 8.1123 | 2.9727 | 0.2997 |
| 800 | −378.43 | 208.22 | 8.5097 | 2.9789 | 0.3003 |
| 900 | −453.30 | 233.91 | 8.8608 | 2.9832 | 0.3007 |
| 1000 | −531.04 | 259.63 | 9.1753 | 2.9863 | 0.3010 |

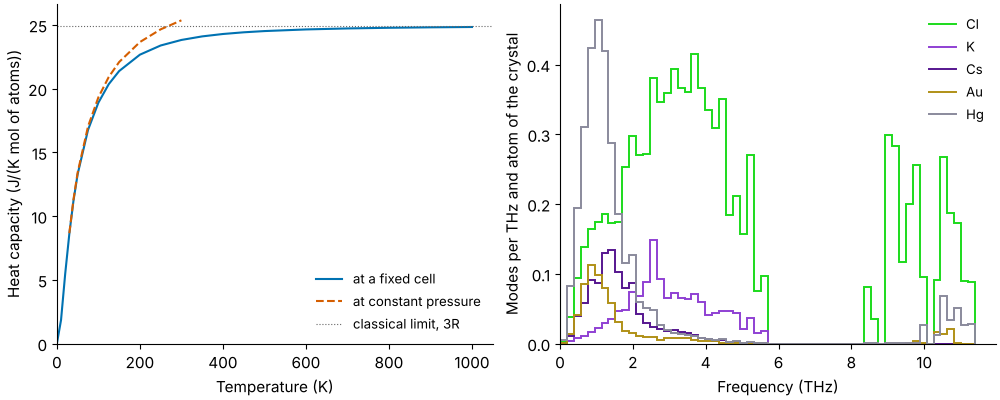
The lattice's heat capacity in S2 (left), and the density of the phonons from which it comes, divided among the elements by their shares of each mode's kinetic energy (right). The curve at constant pressure ends before the strain from warming passes 1.7% in the mean or 3% in one direction.

#### Stiffness

The cell was strained by ±0.6% in each of the six Voigt directions, with shears as engineering strains, and its atoms were relaxed each time. x, y and z are the Cartesian axes in which the conventional cell's unit vectors are a = (1.000, 0.000, 0.000), b = (−0.053, 0.999, 0.000), c = (−0.145, −0.211, 0.967). Stresses are in GPa, and positive in tension.

| Strain | xx | yy | zz | yz | xz | xy | Energy (meV/atom) | Largest shift (Å) |
| --- | --- | --- | --- | --- | --- | --- | --- | --- |
| +xx | 0.153 | 0.062 | 0.066 | 0.003 | 0.022 | −0.013 | 0.083 | 0.037 |
| −xx | −0.167 | −0.069 | −0.075 | −0.001 | −0.020 | 0.011 | 0.092 | 0.035 |
| +yy | 0.062 | 0.129 | 0.057 | 0.011 | −0.004 | −0.024 | 0.073 | 0.032 |
| −yy | −0.068 | −0.139 | −0.062 | −0.010 | 0.006 | 0.024 | 0.075 | 0.029 |
| +zz | 0.066 | 0.057 | 0.140 | 0.008 | 0.011 | 0.000 | 0.078 | 0.031 |
| −zz | −0.074 | −0.063 | −0.152 | −0.005 | −0.007 | −0.002 | 0.084 | 0.029 |
| +yz | 0.001 | 0.009 | 0.006 | 0.030 | 0.002 | 0.002 | 0.017 | 0.016 |
| −yz | −0.004 | −0.011 | −0.010 | −0.029 | 0.001 | −0.003 | 0.017 | 0.020 |
| +xz | 0.019 | −0.007 | 0.007 | 0.002 | 0.039 | −0.003 | 0.021 | 0.029 |
| −xz | −0.023 | 0.004 | −0.012 | 0.000 | −0.037 | 0.002 | 0.021 | 0.032 |
| +xy | −0.015 | −0.025 | −0.001 | 0.003 | −0.002 | 0.035 | 0.021 | 0.021 |
| −xy | 0.010 | 0.023 | −0.002 | −0.002 | 0.003 | −0.036 | 0.020 | 0.017 |

Each column of the stiffness is the difference between two such stresses over 0.012. So C₁₁ = (0.153 − (−0.167))/0.012 = 26.7 GPa. Making the matrix symmetric and giving it the relaxed structure's symmetry changes no entry by more than 0.1 GPa.

| C (GPa) | xx | yy | zz | yz | xz | xy |
| --- | --- | --- | --- | --- | --- | --- |
| xx | 26.7 | 10.8 | 11.7 | 0.4 | 3.5 | −2.1 |
| yy | 10.8 | 22.4 | 10.0 | 1.7 | −0.9 | −4.0 |
| zz | 11.7 | 10.0 | 24.4 | 1.2 | 1.6 | 0.1 |
| yz | 0.4 | 1.7 | 1.2 | 4.9 | 0.1 | 0.4 |
| xz | 3.5 | −0.9 | 1.6 | 0.1 | 6.4 | −0.4 |
| xy | −2.1 | −4.0 | 0.1 | 0.4 | −0.4 | 6.0 |

Its least eigenvalue is 3.6 GPa, so it resists every strain. Its inverse is the compliance S, and one over the sum of S's upper left nine entries is the static bulk modulus under even pressure, 13.9 GPa.

#### Grüneisen parameters

The force constants were calculated again in each of the twelve strained cells. A mode with eigenvector e and angular frequency ω then has γᵢ = −⟨e|∂D/∂εᵢ|e⟩/(2ω²) = −∂ln ω/∂εᵢ, where D is the dynamical matrix, and its volume parameter is the mean of γ along x, y and z. The optical modes at Γ are these. Modes within 0.005 THz share their mean. No separate long-range electric term is added to the phonons, so the splitting of longitudinal from transverse optical modes is missing at Γ and rough near it.

| Mode | THz | Mostly | γ xx | γ yy | γ zz | γ volume |
| --- | --- | --- | --- | --- | --- | --- |
| 4 | 0.48 | Hg 55% | 1.14 | 4.97 | 3.62 | 3.24 |
| 5 | 0.50 | Hg 55% | 2.12 | 6.70 | 4.94 | 4.59 |
| 6 | 0.57 | Hg 42% | 0.90 | 4.25 | 0.79 | 1.98 |
| 7 | 0.59 | Hg 65% | −0.07 | 3.49 | 6.12 | 3.18 |
| 8 | 0.66 | Hg 48% | −0.23 | 5.49 | −0.62 | 1.55 |
| 9 | 0.68 | Hg 53% | −2.11 | 4.15 | 0.19 | 0.75 |
| 10 | 0.75 | Hg 45% | 0.05 | 1.13 | 0.89 | 0.69 |
| 11 | 0.76 | Hg 52% | 1.90 | 1.28 | 3.31 | 2.17 |
| 12 | 0.77 | Hg 40% | −0.50 | 2.08 | 0.87 | 0.82 |
| 13 | 0.79 | Hg 54% | 0.57 | 1.70 | 4.26 | 2.18 |
| 14 | 0.81 | Hg 41% | 1.80 | 1.17 | 2.74 | 1.90 |
| 15 | 0.88 | Hg 63% | 1.90 | 1.47 | 1.41 | 1.59 |
| 16 | 0.90 | Hg 58% | 2.47 | 3.62 | 2.58 | 2.89 |
| 17 | 0.94 | Hg 49% | 1.76 | 1.33 | 2.77 | 1.95 |
| 18 | 0.97 | Hg 49% | 3.03 | 5.07 | 3.21 | 3.77 |
| 19 | 1.02 | Hg 66% | 1.32 | 1.57 | 1.48 | 1.45 |
| 20 | 1.04 | Hg 63% | 1.51 | 2.02 | 2.37 | 1.97 |
| 21 | 1.06 | Hg 60% | 1.57 | 1.35 | 1.56 | 1.49 |
| 22 | 1.07 | Hg 54% | 1.97 | 1.72 | 1.48 | 1.73 |
| 23 | 1.08 | Hg 67% | 1.97 | 1.72 | 1.48 | 1.73 |
| 24 | 1.12 | Hg 53% | 2.72 | 2.86 | 3.14 | 2.91 |
| 25 | 1.16 | Hg 59% | 2.17 | 2.49 | 2.43 | 2.36 |
| 26 | 1.17 | Hg 47% | 1.41 | 1.19 | 1.70 | 1.43 |
| 27 | 1.22 | Hg 53% | 3.06 | 1.73 | 1.54 | 2.11 |
| 28 | 1.23 | Hg 45% | 1.55 | 0.81 | 1.83 | 1.39 |
| 29 | 1.23 | Hg 52% | 1.12 | 1.05 | 1.07 | 1.08 |
| 30 | 1.27 | Hg 46% | 2.02 | 1.84 | 1.81 | 1.89 |
| 31 | 1.29 | Hg 40% | 1.01 | 1.58 | 1.55 | 1.38 |
| 32 | 1.33 | Hg 51% | 1.49 | 1.81 | 1.45 | 1.58 |
| 33 | 1.38 | Hg 49% | 1.38 | 1.74 | 2.44 | 1.85 |
| 34 | 1.43 | Hg 39% | 1.09 | 1.78 | 1.52 | 1.46 |
| 35 | 1.44 | Cs 38% | 1.02 | 1.91 | 2.55 | 1.83 |
| 36 | 1.46 | Hg 53% | 1.24 | 1.66 | 1.14 | 1.35 |
| 37 | 1.49 | Hg 35% | 1.15 | 0.35 | 1.36 | 0.95 |
| 38 | 1.54 | Hg 34% | 0.90 | 1.29 | 1.22 | 1.14 |
| 39 | 1.56 | Cs 38% | 2.03 | 1.42 | 1.83 | 1.76 |
| 40 | 1.62 | Hg 60% | 0.85 | 2.11 | 1.70 | 1.55 |
| 41 | 1.66 | Hg 41% | 1.24 | 1.39 | 1.28 | 1.30 |
| 42 | 1.69 | Cl 52% | 0.80 | 1.21 | 1.58 | 1.20 |
| 43 | 1.73 | Cl 46% | 1.56 | 1.26 | 1.44 | 1.42 |
| 44 | 1.79 | Cl 61% | 1.77 | 1.09 | 1.49 | 1.45 |
| 45 | 1.80 | Cl 55% | 1.29 | 0.96 | 1.99 | 1.41 |
| 46 | 1.85 | Cl 53% | 0.85 | 1.31 | 1.19 | 1.12 |
| 47 | 1.93 | Cl 69% | 0.51 | 0.79 | 1.50 | 0.93 |
| 48 | 1.95 | Hg 38% | 1.78 | 1.45 | 1.71 | 1.64 |
| 49 | 2.03 | Cl 50% | 1.76 | 1.30 | 2.03 | 1.70 |
| 50 | 2.06 | Cl 35% | 3.29 | 1.35 | 1.50 | 2.05 |
| 51 | 2.10 | Cl 37% | 1.58 | 1.36 | 1.42 | 1.45 |
| 52 | 2.11 | Cl 56% | 1.82 | 0.75 | 1.26 | 1.28 |
| 53 | 2.15 | Cl 75% | 2.09 | 1.02 | 2.38 | 1.83 |
| 54 | 2.19 | Cl 55% | 2.00 | 0.79 | 1.58 | 1.46 |
| 55 | 2.27 | Cl 59% | 0.90 | 1.39 | 1.25 | 1.18 |
| 56 | 2.32 | Cl 58% | 1.55 | 1.36 | 1.05 | 1.32 |
| 57 | 2.39 | Cl 69% | 2.02 | 1.24 | 1.67 | 1.64 |
| 58 | 2.41 | Cl 68% | 1.27 | 0.81 | 1.62 | 1.23 |
| 59 | 2.47 | K 44% | 1.94 | 0.50 | 1.33 | 1.26 |
| 60 | 2.49 | Cl 60% | 1.70 | 1.28 | 1.69 | 1.56 |
| 61 | 2.54 | Cl 65% | 1.61 | 1.19 | 1.79 | 1.53 |
| 62 | 2.58 | Cl 61% | 2.07 | 1.87 | 1.89 | 1.94 |
| 63 | 2.60 | Cl 58% | 1.57 | 1.25 | 2.15 | 1.66 |
| 64 | 2.64 | Cl 62% | 1.40 | 0.99 | 1.72 | 1.37 |
| 65 | 2.69 | Cl 75% | 1.87 | 1.43 | 2.30 | 1.87 |
| 66 | 2.74 | Cl 67% | 2.15 | 1.48 | 1.91 | 1.85 |
| 67 | 2.78 | Cl 78% | 2.13 | 1.78 | 1.71 | 1.87 |
| 68 | 2.83 | Cl 69% | 2.81 | 1.79 | 2.19 | 2.26 |
| 69 | 2.88 | Cl 72% | 1.81 | 1.84 | 1.56 | 1.74 |
| 70 | 2.93 | Cl 82% | 1.51 | 1.58 | 1.72 | 1.60 |
| 71 | 2.96 | Cl 73% | 1.78 | 0.70 | 1.97 | 1.48 |
| 72 | 3.00 | Cl 67% | 1.98 | 1.30 | 2.52 | 1.94 |
| 73 | 3.04 | Cl 75% | 1.86 | 1.89 | 2.08 | 1.94 |
| 74 | 3.06 | Cl 83% | 1.42 | 1.14 | 1.36 | 1.31 |
| 75 | 3.07 | Cl 72% | 2.19 | 1.35 | 2.08 | 1.88 |
| 76 | 3.15 | Cl 87% | 1.78 | 1.61 | 1.80 | 1.73 |
| 77 | 3.22 | Cl 80% | 1.09 | 2.14 | 1.14 | 1.46 |
| 78 | 3.26 | Cl 88% | 1.00 | 0.91 | 1.45 | 1.12 |
| 79 | 3.29 | Cl 73% | 1.21 | 1.64 | 1.92 | 1.59 |
| 80 | 3.34 | Cl 72% | 2.01 | 1.07 | 2.04 | 1.71 |
| 81 | 3.39 | Cl 73% | 1.04 | 1.13 | 2.25 | 1.48 |
| 82 | 3.45 | Cl 77% | 1.48 | 1.70 | 1.50 | 1.56 |
| 83 | 3.48 | Cl 77% | 1.53 | 1.75 | 1.09 | 1.46 |
| 84 | 3.55 | Cl 83% | 1.38 | 1.25 | 1.63 | 1.42 |
| 85 | 3.58 | Cl 83% | 0.94 | 1.06 | 1.56 | 1.19 |
| 86 | 3.61 | Cl 77% | 1.29 | 1.41 | 1.18 | 1.29 |
| 87 | 3.62 | Cl 75% | 1.47 | 1.65 | 1.35 | 1.49 |
| 88 | 3.65 | Cl 86% | 1.52 | 1.05 | 1.38 | 1.32 |
| 89 | 3.75 | Cl 82% | 1.18 | 1.63 | 1.46 | 1.42 |
| 90 | 3.80 | Cl 88% | 1.14 | 1.35 | 1.27 | 1.25 |
| 91 | 3.84 | Cl 83% | 1.93 | 1.94 | 1.64 | 1.84 |
| 92 | 3.88 | Cl 67% | 1.41 | 1.55 | 1.69 | 1.55 |
| 93 | 3.94 | Cl 85% | 1.77 | 1.15 | 1.22 | 1.38 |
| 94 | 4.00 | Cl 79% | 1.25 | 2.23 | 1.90 | 1.79 |
| 95 | 4.07 | Cl 88% | 1.10 | 1.13 | 1.95 | 1.40 |
| 96 | 4.14 | Cl 85% | 1.37 | 1.88 | 1.62 | 1.62 |
| 97 | 4.19 | Cl 80% | 1.51 | 1.93 | 1.50 | 1.65 |
| 98 | 4.23 | Cl 84% | 0.98 | 0.95 | 1.83 | 1.25 |
| 99 | 4.28 | Cl 89% | 0.56 | 1.12 | 1.90 | 1.19 |
| 100 | 4.39 | Cl 81% | 0.65 | 2.25 | 1.03 | 1.31 |
| 101 | 4.44 | Cl 93% | 0.59 | 1.59 | 1.15 | 1.11 |
| 102 | 4.48 | Cl 77% | 1.21 | 2.08 | 1.68 | 1.66 |
| 103 | 4.49 | Cl 89% | 0.63 | 0.92 | 1.26 | 0.94 |
| 104 | 4.62 | Cl 86% | 0.59 | 1.81 | 1.56 | 1.32 |
| 105 | 4.65 | Cl 82% | 0.92 | 1.87 | 1.46 | 1.42 |
| 106 | 4.82 | Cl 71% | 0.80 | 1.12 | 2.06 | 1.33 |
| 107 | 4.88 | Cl 88% | 0.99 | 0.88 | 1.42 | 1.10 |
| 108 | 5.00 | Cl 85% | 0.93 | 2.37 | 0.91 | 1.41 |
| 109 | 5.08 | Cl 97% | 0.72 | 2.69 | 0.04 | 1.15 |
| 110 | 5.16 | Cl 85% | 0.93 | 1.53 | 1.69 | 1.38 |
| 111 | 5.23 | Cl 93% | 0.74 | 1.03 | 1.47 | 1.08 |
| 112 | 5.30 | Cl 77% | 1.00 | 0.80 | 1.67 | 1.16 |
| 113 | 5.56 | Cl 81% | 0.66 | 0.44 | 1.86 | 0.99 |
| 114 | 8.52 | Cl 99% | 0.69 | 0.02 | 0.09 | 0.27 |
| 115 | 8.98 | Cl 100% | 0.54 | −0.06 | 0.13 | 0.20 |
| 116 | 9.06 | Cl 100% | 0.53 | −0.02 | 0.16 | 0.22 |
| 117 | 9.10 | Cl 99% | 0.60 | −0.16 | 0.23 | 0.22 |
| 118 | 9.26 | Cl 100% | 0.40 | −0.07 | −0.11 | 0.07 |
| 119 | 9.28 | Cl 99% | 0.67 | 0.00 | 0.18 | 0.28 |
| 120 | 9.42 | Cl 100% | 0.51 | −0.05 | 0.14 | 0.20 |
| 121 | 9.61 | Cl 99% | 0.26 | −0.04 | −0.02 | 0.07 |
| 122 | 9.68 | Cl 99% | 0.61 | 0.45 | 0.12 | 0.39 |
| 123 | 9.78 | Cl 99% | 0.31 | −0.02 | −0.08 | 0.07 |
| 124 | 9.85 | Cl 97% | 0.40 | 0.27 | 0.24 | 0.30 |
| 125 | 10.01 | Cl 77% | 0.71 | 0.03 | 0.23 | 0.33 |
| 126 | 10.41 | Cl 76% | 0.05 | 0.08 | 0.06 | 0.06 |
| 127 | 10.44 | Cl 77% | 0.42 | 0.01 | 0.11 | 0.18 |
| 128 | 10.48 | Cl 76% | 0.54 | −0.10 | 0.17 | 0.20 |
| 129 | 10.61 | Cl 77% | 0.67 | −0.12 | 0.22 | 0.26 |
| 130 | 10.66 | Cl 78% | 0.50 | 0.21 | 0.23 | 0.31 |
| 131 | 10.73 | Cl 76% | 0.41 | 0.00 | −0.08 | 0.11 |
| 132 | 10.83 | Cl 77% | 0.72 | −0.03 | 0.39 | 0.36 |
| 133 | 10.94 | Cl 76% | 0.50 | 0.00 | 0.17 | 0.23 |
| 134 | 11.06 | Cl 78% | 0.77 | 0.39 | 0.14 | 0.43 |
| 135 | 11.29 | Cl 75% | 0.49 | −0.17 | 0.02 | 0.11 |

Over the whole mesh, with the branches numbered by frequency at each wave vector:

| Branch | Range (THz) | Mean γ | Its standard deviation | Heat capacity at 300 K (k) | Mostly |
| --- | --- | --- | --- | --- | --- |
| 1 | 0.08 to 0.40 | 2.53 | 2.35 | 0.979 | Hg 56% |
| 2 | 0.11 to 0.48 | 2.72 | 1.54 | 1.000 | Hg 51% |
| 3 | 0.19 to 0.53 | 2.63 | 1.16 | 1.000 | Hg 47% |
| 4 | 0.41 to 0.58 | 2.54 | 0.82 | 0.999 | Hg 55% |
| 5 | 0.48 to 0.64 | 2.46 | 0.71 | 0.999 | Hg 53% |
| 6 | 0.52 to 0.68 | 2.08 | 0.75 | 0.999 | Hg 51% |
| 7 | 0.57 to 0.71 | 1.93 | 0.65 | 0.999 | Hg 52% |
| 8 | 0.61 to 0.74 | 1.87 | 0.62 | 0.999 | Hg 50% |
| 9 | 0.67 to 0.76 | 1.84 | 0.52 | 0.999 | Hg 51% |
| 10 | 0.69 to 0.80 | 1.64 | 0.65 | 0.999 | Hg 51% |
| 11 | 0.73 to 0.82 | 1.82 | 0.48 | 0.999 | Hg 50% |
| 12 | 0.77 to 0.85 | 1.96 | 0.46 | 0.999 | Hg 49% |
| 13 | 0.79 to 0.88 | 1.98 | 0.48 | 0.999 | Hg 52% |
| 14 | 0.81 to 0.90 | 2.08 | 0.43 | 0.998 | Hg 52% |
| 15 | 0.86 to 0.92 | 1.90 | 0.51 | 0.998 | Hg 55% |
| 16 | 0.89 to 0.94 | 1.93 | 0.42 | 0.998 | Hg 54% |
| 17 | 0.91 to 0.97 | 1.97 | 0.41 | 0.998 | Hg 55% |
| 18 | 0.94 to 1.00 | 1.98 | 0.42 | 0.998 | Hg 54% |
| 19 | 0.97 to 1.03 | 1.91 | 0.31 | 0.998 | Hg 54% |
| 20 | 1.00 to 1.06 | 1.80 | 0.36 | 0.998 | Hg 55% |
| 21 | 1.03 to 1.08 | 1.75 | 0.32 | 0.998 | Hg 56% |
| 22 | 1.05 to 1.11 | 1.80 | 0.35 | 0.998 | Hg 56% |
| 23 | 1.06 to 1.13 | 1.73 | 0.28 | 0.997 | Hg 54% |
| 24 | 1.10 to 1.16 | 1.83 | 0.29 | 0.997 | Hg 54% |
| 25 | 1.13 to 1.19 | 1.87 | 0.33 | 0.997 | Hg 53% |
| 26 | 1.16 to 1.22 | 1.92 | 0.35 | 0.997 | Hg 52% |
| 27 | 1.18 to 1.23 | 1.91 | 0.40 | 0.997 | Hg 52% |
| 28 | 1.21 to 1.26 | 1.89 | 0.41 | 0.997 | Hg 48% |
| 29 | 1.24 to 1.29 | 1.76 | 0.30 | 0.997 | Hg 50% |
| 30 | 1.26 to 1.31 | 1.71 | 0.28 | 0.996 | Hg 48% |
| 31 | 1.28 to 1.34 | 1.59 | 0.22 | 0.996 | Hg 46% |
| 32 | 1.32 to 1.37 | 1.53 | 0.22 | 0.996 | Hg 44% |
| 33 | 1.34 to 1.40 | 1.53 | 0.19 | 0.996 | Hg 42% |
| 34 | 1.38 to 1.44 | 1.56 | 0.18 | 0.996 | Hg 42% |
| 35 | 1.40 to 1.48 | 1.46 | 0.19 | 0.996 | Hg 41% |
| 36 | 1.44 to 1.51 | 1.44 | 0.20 | 0.995 | Hg 41% |
| 37 | 1.47 to 1.54 | 1.45 | 0.17 | 0.995 | Hg 39% |
| 38 | 1.51 to 1.57 | 1.58 | 0.18 | 0.995 | Hg 38% |
| 39 | 1.55 to 1.61 | 1.56 | 0.16 | 0.995 | Hg 36% |
| 40 | 1.59 to 1.66 | 1.56 | 0.22 | 0.994 | Hg 34% |
| 41 | 1.63 to 1.71 | 1.47 | 0.18 | 0.994 | Cl 37% |
| 42 | 1.66 to 1.75 | 1.44 | 0.22 | 0.994 | Cl 43% |
| 43 | 1.71 to 1.79 | 1.46 | 0.20 | 0.994 | Cl 44% |
| 44 | 1.75 to 1.82 | 1.47 | 0.20 | 0.993 | Cl 48% |
| 45 | 1.79 to 1.87 | 1.49 | 0.16 | 0.993 | Cl 51% |
| 46 | 1.84 to 1.91 | 1.46 | 0.16 | 0.993 | Cl 53% |
| 47 | 1.90 to 1.95 | 1.34 | 0.24 | 0.992 | Cl 54% |
| 48 | 1.92 to 1.99 | 1.49 | 0.22 | 0.992 | Cl 46% |
| 49 | 1.96 to 2.03 | 1.51 | 0.21 | 0.992 | Cl 50% |
| 50 | 1.98 to 2.06 | 1.63 | 0.21 | 0.991 | Cl 46% |
| 51 | 2.02 to 2.10 | 1.53 | 0.14 | 0.991 | Cl 50% |
| 52 | 2.04 to 2.14 | 1.55 | 0.14 | 0.991 | Cl 57% |
| 53 | 2.10 to 2.18 | 1.54 | 0.18 | 0.990 | Cl 61% |
| 54 | 2.16 to 2.24 | 1.59 | 0.19 | 0.990 | Cl 62% |
| 55 | 2.21 to 2.30 | 1.53 | 0.24 | 0.989 | Cl 59% |
| 56 | 2.24 to 2.35 | 1.55 | 0.19 | 0.989 | Cl 61% |
| 57 | 2.30 to 2.41 | 1.60 | 0.16 | 0.988 | Cl 60% |
| 58 | 2.35 to 2.46 | 1.66 | 0.22 | 0.988 | Cl 62% |
| 59 | 2.42 to 2.49 | 1.61 | 0.23 | 0.987 | Cl 58% |
| 60 | 2.47 to 2.54 | 1.63 | 0.19 | 0.987 | Cl 56% |
| 61 | 2.51 to 2.59 | 1.65 | 0.17 | 0.986 | Cl 62% |
| 62 | 2.55 to 2.61 | 1.69 | 0.13 | 0.986 | Cl 63% |
| 63 | 2.58 to 2.64 | 1.65 | 0.15 | 0.986 | Cl 66% |
| 64 | 2.61 to 2.66 | 1.66 | 0.16 | 0.985 | Cl 66% |
| 65 | 2.64 to 2.72 | 1.69 | 0.16 | 0.985 | Cl 67% |
| 66 | 2.68 to 2.76 | 1.65 | 0.19 | 0.984 | Cl 68% |
| 67 | 2.73 to 2.82 | 1.76 | 0.14 | 0.984 | Cl 72% |
| 68 | 2.78 to 2.85 | 1.75 | 0.16 | 0.983 | Cl 73% |
| 69 | 2.81 to 2.90 | 1.72 | 0.12 | 0.983 | Cl 73% |
| 70 | 2.87 to 2.96 | 1.49 | 0.12 | 0.982 | Cl 79% |
| 71 | 2.91 to 3.01 | 1.53 | 0.11 | 0.982 | Cl 78% |
| 72 | 2.97 to 3.05 | 1.63 | 0.11 | 0.981 | Cl 75% |
| 73 | 3.01 to 3.09 | 1.68 | 0.13 | 0.980 | Cl 76% |
| 74 | 3.04 to 3.13 | 1.65 | 0.14 | 0.980 | Cl 77% |
| 75 | 3.08 to 3.18 | 1.58 | 0.13 | 0.979 | Cl 77% |
| 76 | 3.15 to 3.21 | 1.61 | 0.16 | 0.979 | Cl 78% |
| 77 | 3.19 to 3.27 | 1.53 | 0.16 | 0.978 | Cl 78% |
| 78 | 3.24 to 3.31 | 1.40 | 0.14 | 0.977 | Cl 79% |
| 79 | 3.28 to 3.34 | 1.42 | 0.13 | 0.977 | Cl 81% |
| 80 | 3.32 to 3.41 | 1.60 | 0.10 | 0.976 | Cl 77% |
| 81 | 3.37 to 3.46 | 1.53 | 0.12 | 0.976 | Cl 75% |
| 82 | 3.42 to 3.50 | 1.49 | 0.18 | 0.975 | Cl 76% |
| 83 | 3.47 to 3.55 | 1.30 | 0.12 | 0.974 | Cl 80% |
| 84 | 3.52 to 3.61 | 1.40 | 0.11 | 0.973 | Cl 80% |
| 85 | 3.56 to 3.64 | 1.45 | 0.11 | 0.973 | Cl 79% |
| 86 | 3.59 to 3.69 | 1.39 | 0.12 | 0.972 | Cl 80% |
| 87 | 3.63 to 3.73 | 1.42 | 0.14 | 0.971 | Cl 80% |
| 88 | 3.66 to 3.77 | 1.45 | 0.10 | 0.971 | Cl 81% |
| 89 | 3.74 to 3.82 | 1.45 | 0.10 | 0.970 | Cl 82% |
| 90 | 3.78 to 3.86 | 1.45 | 0.12 | 0.969 | Cl 84% |
| 91 | 3.82 to 3.91 | 1.54 | 0.13 | 0.969 | Cl 82% |
| 92 | 3.86 to 3.95 | 1.57 | 0.10 | 0.968 | Cl 79% |
| 93 | 3.94 to 4.03 | 1.44 | 0.12 | 0.967 | Cl 84% |
| 94 | 3.99 to 4.05 | 1.38 | 0.17 | 0.966 | Cl 86% |
| 95 | 4.04 to 4.13 | 1.53 | 0.10 | 0.965 | Cl 83% |
| 96 | 4.10 to 4.17 | 1.32 | 0.19 | 0.964 | Cl 86% |
| 97 | 4.17 to 4.21 | 1.28 | 0.11 | 0.963 | Cl 86% |
| 98 | 4.21 to 4.32 | 1.46 | 0.08 | 0.962 | Cl 83% |
| 99 | 4.26 to 4.39 | 1.31 | 0.10 | 0.961 | Cl 85% |
| 100 | 4.31 to 4.43 | 1.20 | 0.09 | 0.960 | Cl 87% |
| 101 | 4.38 to 4.49 | 1.22 | 0.10 | 0.959 | Cl 87% |
| 102 | 4.47 to 4.52 | 1.27 | 0.19 | 0.958 | Cl 85% |
| 103 | 4.49 to 4.58 | 1.36 | 0.22 | 0.957 | Cl 82% |
| 104 | 4.58 to 4.70 | 1.52 | 0.11 | 0.956 | Cl 76% |
| 105 | 4.62 to 4.78 | 1.37 | 0.13 | 0.954 | Cl 80% |
| 106 | 4.77 to 4.87 | 1.31 | 0.08 | 0.952 | Cl 78% |
| 107 | 4.84 to 4.94 | 1.22 | 0.09 | 0.951 | Cl 85% |
| 108 | 4.93 to 5.03 | 1.27 | 0.06 | 0.949 | Cl 83% |
| 109 | 5.05 to 5.20 | 1.21 | 0.03 | 0.946 | Cl 93% |
| 110 | 5.12 to 5.25 | 1.29 | 0.08 | 0.945 | Cl 86% |
| 111 | 5.21 to 5.34 | 1.13 | 0.06 | 0.943 | Cl 88% |
| 112 | 5.30 to 5.41 | 1.09 | 0.07 | 0.941 | Cl 81% |
| 113 | 5.51 to 5.58 | 0.97 | 0.03 | 0.937 | Cl 83% |
| 114 | 8.51 to 8.57 | 0.28 | 0.01 | 0.858 | Cl 99% |
| 115 | 8.95 to 9.03 | 0.22 | 0.02 | 0.844 | Cl 100% |
| 116 | 9.02 to 9.11 | 0.24 | 0.03 | 0.842 | Cl 100% |
| 117 | 9.07 to 9.15 | 0.18 | 0.03 | 0.840 | Cl 99% |
| 118 | 9.25 to 9.27 | 0.21 | 0.09 | 0.836 | Cl 99% |
| 119 | 9.27 to 9.31 | 0.21 | 0.07 | 0.835 | Cl 99% |
| 120 | 9.40 to 9.42 | 0.19 | 0.01 | 0.831 | Cl 100% |
| 121 | 9.60 to 9.65 | 0.07 | 0.02 | 0.824 | Cl 99% |
| 122 | 9.67 to 9.70 | 0.39 | 0.03 | 0.822 | Cl 99% |
| 123 | 9.69 to 9.78 | 0.06 | 0.03 | 0.820 | Cl 99% |
| 124 | 9.85 to 9.88 | 0.30 | 0.00 | 0.816 | Cl 97% |
| 125 | 10.00 to 10.02 | 0.32 | 0.00 | 0.811 | Cl 77% |
| 126 | 10.41 to 10.45 | 0.11 | 0.04 | 0.797 | Cl 76% |
| 127 | 10.44 to 10.48 | 0.15 | 0.03 | 0.796 | Cl 76% |
| 128 | 10.48 to 10.55 | 0.19 | 0.02 | 0.794 | Cl 76% |
| 129 | 10.58 to 10.62 | 0.27 | 0.01 | 0.791 | Cl 77% |
| 130 | 10.66 to 10.69 | 0.31 | 0.00 | 0.789 | Cl 78% |
| 131 | 10.73 to 10.78 | 0.10 | 0.01 | 0.786 | Cl 76% |
| 132 | 10.82 to 10.88 | 0.34 | 0.01 | 0.783 | Cl 77% |
| 133 | 10.93 to 11.00 | 0.25 | 0.03 | 0.779 | Cl 76% |
| 134 | 11.06 to 11.17 | 0.40 | 0.04 | 0.774 | Cl 77% |
| 135 | 11.29 to 11.40 | 0.13 | 0.01 | 0.766 | Cl 75% |

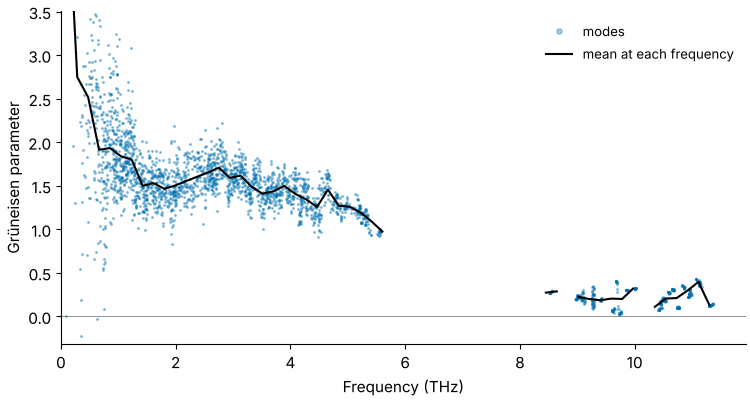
The volume Grüneisen parameters of 2,500 modes of S2 picked at random from the mesh, of which 17 lie outside the plot. A positive one softens as the crystal swells. Modes with a negative one hold 0.1% of the heat capacity at 300 K.

#### Expansion to first order

Warming at a fixed cell builds up a thermal pressure, positive in compression, whose slope with temperature is Σ c·γᵢ/V over the modes, where c is a mode's heat capacity. Letting the cell yield turns that into α = S·Σ c·γ/V. At 300 K, Cv = 2.8640 k per atom and V = 29.113 Å³ per atom, so Cv/V = 1.3582 MPa/K.

| Direction | γ, weighted by heat capacity | Thermal pressure's slope (MPa/K) | α (10⁻⁶/K) |
| --- | --- | --- | --- |
| xx | 1.276 | 1.734 | 23.82 |
| yy | 1.470 | 1.997 | 65.25 |
| zz | 1.530 | 2.078 | 52.60 |
| yz | −0.108 | −0.147 | −69.61 |
| xz | −0.102 | −0.138 | −34.56 |
| xy | −0.062 | −0.085 | 39.52 |

The first three add up to a volume coefficient of 141.7×10⁻⁶/K, and the shears are engineering strains. The tensor's principal values are 15.1, 23.6, 103.0×10⁻⁶/K. Zero-point motion alone swells the static cell by 0.79% in volume. The heat capacity at constant pressure adds T·V·α·C·α, which is 0.1851 k per atom at 300 K.

| T (K) | γ = αBV/Cv | α along a (10⁻⁶/K) | along b | along c | α volume | Volume over the static one (%) | Cp (J/(K mol of atoms)) |
| --- | --- | --- | --- | --- | --- | --- | --- |
| 30 | 2.009 | 5.92 | 40.32 | 38.35 | 70.90 | 0.897 | 8.656 |
| 40 | 1.890 | 9.81 | 45.42 | 46.93 | 86.85 | 0.977 | 11.296 |
| 50 | 1.817 | 12.62 | 49.20 | 53.29 | 98.86 | 1.070 | 13.411 |
| 75 | 1.709 | 16.75 | 55.21 | 62.74 | 117.31 | 1.343 | 17.026 |
| 100 | 1.637 | 19.00 | 58.34 | 67.21 | 126.74 | 1.649 | 19.314 |
| 125 | 1.584 | 20.44 | 60.07 | 69.48 | 132.05 | 1.973 | 20.912 |
| 150 | 1.545 | 21.45 | 61.10 | 70.74 | 135.30 | 2.308 | 22.082 |
| 200 | 1.496 | 22.69 | 62.19 | 71.98 | 138.86 | 2.994 | 23.648 |
| 250 | 1.468 | 23.39 | 62.71 | 72.53 | 140.66 | 3.693 | 24.644 |
| 300 | 1.452 | 23.81 | 63.00 | 72.81 | 141.67 | 4.399 | 25.352 |

Under 30 K the mesh is too coarse for the few modes that count. By 350 K the strain from warming has passed 1.7% in the mean or 3% in one direction, and a theory of first order gives no value.

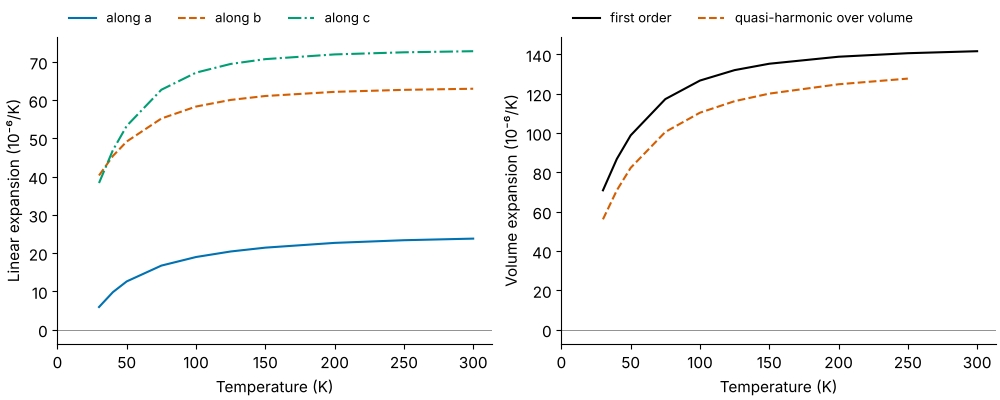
The coefficients of thermal expansion of S2, along the conventional cell's axes to first order (left) and of its volume (right). The first-order curves end before the strain from warming passes 1.7% in the mean or 3% in one direction. The quasi-harmonic curve ends where its least free energy leaves the volumes in the fit, or at 1,000 K.

#### The quasi-harmonic approximation over volume

At each of these volumes the cell's shape and the atoms were relaxed in the static potential, and the phonons were calculated again. Energies are in meV per atom, the static one being measured from the static minimum.

| Change (%) | Volume (Å³/atom) | Static energy | Static pressure (GPa) | Lowest mode (THz) | Mean (THz) | Phonons' free energy at 0 K | 300 K | 600 K | 900 K | In the fit |
| --- | --- | --- | --- | --- | --- | --- | --- | --- | --- | --- |
| −3.5 | 28.094 | 1.77 | 0.581 | 0.09 | 3.841 | 23.83 | −60.60 | −231.66 | −442.65 | yes |
| −2.0 | 28.531 | 0.55 | 0.313 | 0.09 | 3.789 | 23.50 | −62.16 | −234.71 | −447.20 | yes |
| −1.0 | 28.822 | 0.14 | 0.151 | 0.08 | 3.754 | 23.29 | −63.19 | −236.73 | −450.23 | yes |
| 0.0 | 29.113 | 0.00 | 0.000 | 0.08 | 3.722 | 23.09 | −64.23 | −238.79 | −453.30 | yes |
| 1.0 | 29.404 | 0.12 | −0.133 | 0.07 | 3.693 | 22.91 | −65.15 | −240.60 | −456.01 | yes |
| 2.0 | 29.695 | 0.48 | −0.257 | 0.06 | 3.664 | 22.73 | −66.09 | −242.45 | −458.79 | yes |
| 3.5 | 30.132 | 1.41 | −0.425 | 0.05 | 3.623 | 22.48 | −67.45 | −245.13 | −462.78 | yes |
| 5.0 | 30.569 | 2.77 | −0.570 | 0.03 | 3.586 | 22.24 | −68.79 | −247.78 | −466.75 | no |
| 7.0 | 31.151 | 5.14 | −0.729 | 0.04i | 3.538 | 21.95 | −70.60 | −251.35 | −472.08 | no |
| 9.5 | 31.879 | 8.81 | −0.876 | 0.06i | 3.492 | 21.66 | −72.19 | −254.42 | −476.61 | no |

Modes that are imaginary or under 0.1 THz are left out of the sums, and take their entropy with them. So the fit uses the longest run of volumes round the static one in which a real lowest mode keeps a third of its frequency, the share that is left out changes by under 0.05%, the cell relaxed, and the results lie on smooth curves.

The static energy is fitted by a third-order Birch–Murnaghan curve, which gives the calculated pressures within 0.01 GPa, and the phonons' free energy by a parabola, which misses it at 300 K by at most 0.036 meV per atom. Their sum F is least at the equilibrium volume. There B = V·∂²F/∂V², α = (∂s/∂V)/B with s the entropy, and Cp = Cv + T·V·B·α².

| T (K) | Volume (Å³/atom) | B (GPa) | α volume (10⁻⁶/K) | The same to first order | Cp (J/(K mol of atoms)) |
| --- | --- | --- | --- | --- | --- |
| 0 | 29.3347 | 13.9 | 0.0 | 0.0 | 0.000 |
| 50 | 29.3989 | 13.7 | 82.3 | 98.9 | 13.477 |
| 75 | 29.4672 | 13.5 | 100.6 | 117.3 | 17.044 |
| 100 | 29.5451 | 13.3 | 110.4 | 126.7 | 19.278 |
| 125 | 29.6292 | 13.1 | 116.3 | 132.1 | 20.826 |
| 150 | 29.7168 | 12.9 | 120.1 | 135.3 | 21.946 |
| 200 | 29.8997 | 12.5 | 124.9 | 138.9 | 23.419 |
| 250 | 30.0892 | 12.2 | 127.7 | 140.7 | 24.325 |

By 300 K the least free energy has left the volumes in the fit, and no value is given.

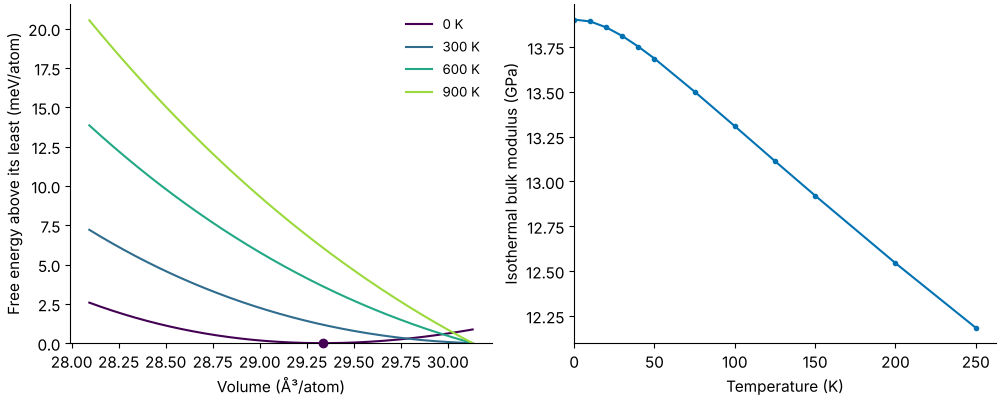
The fitted quasi-harmonic free energy of S2 against volume, each curve measured from its own lowest value, with a dot on each minimum that lies inside the range (left). The bulk modulus is the curvature at the minimum (right).

#### Error bars

The first-order calculation was repeated with a supercell of 135 atoms, a mesh of 6×6×4 and strains of ±1.0%. Its lowest mode is 0.08i THz. At 300 K the two runs give the following.

| Run | α along a (10⁻⁶/K) | along b | along c | α volume | γ = αBV/Cv | Static B (GPa) | Cp (J/(K mol of atoms)) | Entropy (J/(K mol of atoms)) |
| --- | --- | --- | --- | --- | --- | --- | --- | --- |
| Main | 23.81 | 63.00 | 72.81 | 141.67 | 1.45 | 13.92 | 25.35 | 46.80 |
| Repeated | 33.02 | 63.05 | 50.97 | 135.86 | 1.41 | 14.09 | 25.19 | 46.85 |

The route over volume ends at 250 K, so the two theories' difference there is carried to 300 K in proportion to the temperature.

The potential was tested against r²SCAN+rVV10 in a cell of 45 atoms of S2, at rest and with every atom moved at random by about 0.06 Å along each axis, one way and then the opposite way. The part of the forces that changes sign is harmonic, and the part that keeps its sign is anharmonic.

| Part | DFT's rms force (eV/Å) | The potential's over DFT's, by least squares | Rms miss |
| --- | --- | --- | --- |
| Harmonic | 0.5519 | 1.01 | 2% |
| Anharmonic | 0.1211 | 1.02 | 2% |

Scaling each set of constants to match DFT gives a further row. The expansion goes as the cubic constants over the square of the harmonic ones, γ as their plain ratio, B as the harmonic ones, and the entropy as −1.5R times their logarithm.

| Value | Source | Arithmetic | Change |
| --- | --- | --- | --- |
| Volume expansion, first order (10⁻⁶/K) | supercell, mesh and strain | 135.86 − 141.67 | −5.81 |
| Volume expansion, first order (10⁻⁶/K) | the two theories | (127.74 − 140.66) × 300/250 | −15.50 |
| Volume expansion, first order (10⁻⁶/K) | the potential against DFT | 141.67 × (1.01²/1.02 − 1) | 0.01 |
| Grüneisen parameter, αBV/Cv | supercell, mesh and strain | 1.41 − 1.45 | −0.04 |
| Grüneisen parameter, αBV/Cv | the two theories | −15.50 × 0.0102, which is BV/Cv in 10⁶ K | −0.16 |
| Grüneisen parameter, αBV/Cv | the potential against DFT | 1.45 × (1.01/1.02 − 1) | −0.01 |
| Cp (J/(K mol of atoms)) | supercell, mesh and strain | 25.19 − 25.35 | −0.16 |
| Cp (J/(K mol of atoms)) | the expansion's bar | 2 × 16.55/141.67 × 1.54, which is Cp − Cv | 0.36 |
| Vibrational entropy (J/(K mol of atoms)) | supercell, mesh and strain | 46.85 − 46.80 | 0.05 |
| Vibrational entropy (J/(K mol of atoms)) | the potential against DFT | 1.5R × ln 1.01 | 0.12 |
| Static bulk modulus (GPa) | supercell, mesh and strain | 14.09 − 13.92 | 0.17 |
| Static bulk modulus (GPa) | the potential against DFT | 13.92 × (1/1.01 − 1) | −0.14 |

A value's bar is the root of the sum of the squares of its changes, and at least one in the last place that is printed.

### The polymorph's values

| At 300 K | Value | Error bar | The bar covers |
| --- | --- | --- | --- |
| Volume expansion, first order (10⁻⁶/K) | 141.7 | ±16.6 | supercell, mesh and strain; the two theories; the potential against DFT |
| Grüneisen parameter, αBV/Cv | 1.45 | ±0.17 | supercell, mesh and strain; the two theories; the potential against DFT |
| Cp (J/(K mol of atoms)) | 25.35 | ±0.39 | supercell, mesh and strain; the expansion's bar |
| Vibrational entropy (J/(K mol of atoms)) | 46.80 | ±0.13 | supercell, mesh and strain; the potential against DFT |
| Static bulk modulus (GPa) | 13.9 | ±0.2 | supercell, mesh and strain; the potential against DFT |
| Cp (J/(g K)) | 0.307 | ±0.005 | supercell, mesh and strain; the expansion's bar |
| Debye temperature of the hot limit, from the mean square frequency (K) | 299 | not calculated | nothing |

The linear expansion of S2 at 300 K, to first order and in 10⁻⁶/K, is:

| Run | Along a | Along b | Along c | Least principal value | Middle | Greatest |
| --- | --- | --- | --- | --- | --- | --- |
| Main | 23.8 | 63.0 | 72.8 | 15.1 | 23.6 | 103.0 |
| Repeated with other settings | 33.0 | 63.0 | 51.0 | 14.4 | 35.3 | 86.1 |

As a test, six supercells were drawn from the harmonic phonons' own distribution of displacements, with zero-point motion. This is the rms force that the harmonic constants miss in them, as a share of the whole, at the first of 100, 300 and 600 K where it passes 40%. A large share need not shift an element's mean frequency much.

| T (K) | All atoms of S2 | Cl | K | Cs | Au | Hg |
| --- | --- | --- | --- | --- | --- | --- |
| 300 | 52% | 52% | 47% | 47% | 34% | 57% |

No bar covers anharmonicity beyond the quasi-harmonic level or the functional's error. The test against DFT enters only as overall ratios of the forces in a fixed cell, and strains nothing, so the potential's error can be far over these bars, most of all in the bulk modulus. In S2 52% of the rms force at 300 K isn't harmonic, so its values at that temperature and above are rough. No separate long-range electric term is added to the phonons, so the splitting of longitudinal from transverse optical modes is missing at Γ and rough near it. Values above room temperature assume that the phase survives.

## Inelastic neutron scattering of polymorph S2

The phonons here are calculated in the learned interatomic potential that was used for the structure search.

A neutron that creates a phonon loses that phonon's energy, so the scattering at each momentum transfer Q maps the spectrum. For one mode of angular frequency ω and eigenvector e, the strength is |Σ b·exp(−Q·U·Q/2)·(Q·e)/√m|²·(n + 1)·ħ/(2ω). Σ runs over the primitive cell's N atoms, b is the natural element's coherent scattering length in pymatgen's table, U the atom's mean square displacement, m its mass and n the mode's occupation. The dynamical matrix is taken at Q with the atoms' positions in its phases, so e already holds the phase factor through which the atoms interfere. S(Q, E) is the sum of the strengths in an energy bin, averaged over the directions of Q, and divided by N and by the bin's width. Modes under 0.1 THz are left out.

### Polymorph S2

The phonons are the learned potential's, from a supercell of 225 atoms. In each of 40 shells of Q, 0.25 1/Å thick, 100 vectors were drawn at random. The table gives S(Q, E) in thousandths of fm² per meV and atom, averaged over ranges of Q in 1/Å. Empty rows are skipped. Below the optical modes the scattering comes from few of the vectors, and is the least sure. Warming fills the low modes, but its thermal factor also weakens every one-phonon line, so the warm spectrum can lie under the cold one at high energies.

| Energy (meV) | 20 K, Q 0 to 2 | 20 K, Q 2 to 4 | 20 K, Q 4 to 6 | 20 K, Q 6 to 8 | 20 K, Q 8 to 10 | 300 K, Q 2 to 10 |
| --- | --- | --- | --- | --- | --- | --- |
| 0.0 to 1.2 | 7.5 | 207.5 | 382.9 | 544.1 | 867.4 | 1267.3 |
| 1.2 to 2.5 | 50.3 | 510.4 | 1140.1 | 2012.7 | 2722.1 | 2506.5 |
| 2.5 to 3.7 | 49.5 | 451.8 | 1021.8 | 1764.7 | 2534.6 | 1835.2 |
| 3.7 to 4.9 | 37.6 | 353.4 | 808.9 | 1373.3 | 2024.3 | 1282.8 |
| 4.9 to 6.1 | 26.2 | 248.3 | 540.5 | 963.1 | 1369.2 | 742.3 |
| 6.1 to 7.4 | 20.0 | 162.8 | 377.7 | 640.3 | 866.9 | 394.3 |
| 7.4 to 8.6 | 21.8 | 168.0 | 400.0 | 671.8 | 891.4 | 345.4 |
| 8.6 to 9.8 | 16.5 | 123.6 | 307.5 | 489.5 | 656.1 | 236.9 |
| 9.8 to 11.0 | 19.4 | 139.8 | 339.7 | 579.4 | 798.8 | 263.1 |
| 11.0 to 12.3 | 17.7 | 122.6 | 295.7 | 486.9 | 695.1 | 229.5 |
| 12.3 to 13.5 | 17.4 | 117.4 | 287.4 | 477.6 | 635.5 | 199.3 |
| 13.5 to 14.7 | 15.8 | 101.2 | 260.6 | 432.7 | 568.3 | 165.1 |
| 14.7 to 15.9 | 15.5 | 107.2 | 270.0 | 447.0 | 609.3 | 174.8 |
| 15.9 to 17.2 | 12.2 | 77.4 | 186.7 | 320.3 | 435.4 | 112.8 |
| 17.2 to 18.4 | 12.3 | 74.1 | 178.9 | 322.6 | 417.6 | 110.6 |
| 18.4 to 19.6 | 8.8 | 49.6 | 126.0 | 220.5 | 297.9 | 76.6 |
| 19.6 to 20.8 | 6.4 | 40.1 | 98.7 | 168.5 | 229.5 | 57.4 |
| 20.8 to 22.1 | 6.7 | 41.6 | 100.6 | 180.9 | 249.8 | 64.6 |
| 22.1 to 23.3 | 3.0 | 16.5 | 42.1 | 68.0 | 97.9 | 24.9 |
| 34.3 to 35.5 | 1.2 | 8.2 | 20.0 | 35.8 | 52.9 | 10.0 |
| 36.8 to 38.0 | 3.1 | 22.8 | 55.8 | 97.0 | 142.1 | 24.4 |
| 38.0 to 39.2 | 3.3 | 22.7 | 53.2 | 91.3 | 132.9 | 20.9 |
| 39.2 to 40.4 | 3.2 | 22.0 | 53.3 | 87.4 | 122.1 | 15.7 |
| 40.4 to 41.7 | 2.5 | 12.6 | 33.9 | 57.1 | 80.3 | 12.4 |
| 42.9 to 44.1 | 5.0 | 19.4 | 64.3 | 106.7 | 142.2 | 20.7 |
| 44.1 to 45.3 | 3.7 | 15.8 | 49.1 | 79.4 | 107.6 | 15.7 |
| 45.3 to 46.6 | 1.7 | 6.7 | 18.6 | 29.8 | 39.8 | 6.0 |
| 46.6 to 47.8 | 1.1 | 3.9 | 14.1 | 22.7 | 30.2 | 3.8 |

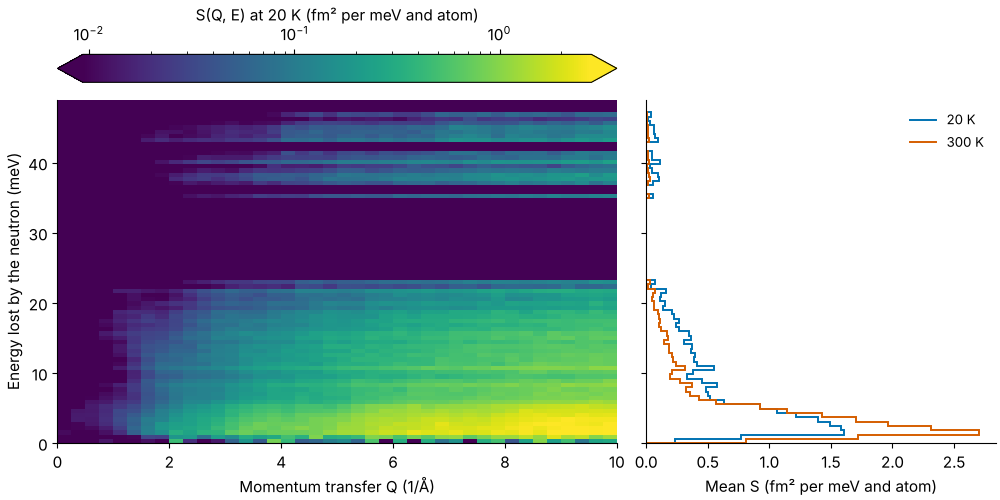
The coherent one-phonon scattering by a powder of S2 at 20 K (left, on a logarithmic scale), and its mean over Q from 2 to 10 1/Å at two temperatures (right). The speckle comes from sampling 100 vectors in each shell of Q.

These are the peaks of the mean spectrum at 20 K. A peak is a bin, 0.61 meV wide, that stands over three combined standard errors above the dip between it and any higher one. The search starts after the first bin that lies wholly above 0.1 THz, and at most the ten highest are listed.

| Energy (meV) | THz | S (fm² per meV and atom) | Standard error of S over ten batches of directions |
| --- | --- | --- | --- |
| 1.5 | 0.37 | 1.6101 | ±0.0305 |
| 8.3 | 2.00 | 0.5762 | ±0.0102 |
| 10.7 | 2.59 | 0.5493 | ±0.0034 |
| 15.0 | 3.63 | 0.3662 | ±0.0043 |
| 17.5 | 4.22 | 0.2692 | ±0.0020 |
| 19.9 | 4.81 | 0.1553 | ±0.0017 |
| 21.7 | 5.26 | 0.1640 | ±0.0022 |
| 37.7 | 9.11 | 0.1020 | ±0.0033 |
| 40.1 | 9.70 | 0.1118 | ±0.0017 |
| 43.2 | 10.44 | 0.0984 | ±0.0029 |

### Limits

As a test, six supercells were drawn from the harmonic phonons' own distribution of displacements, with zero-point motion. This is the rms force that the harmonic constants miss in them, as a share of the whole, at the first of 100, 300 and 600 K where it passes 40%. A large share need not shift an element's mean frequency much.

| T (K) | All atoms of S2 | Cl | K | Cs | Au | Hg |
| --- | --- | --- | --- | --- | --- | --- |
| 300 | 52% | 52% | 47% | 47% | 34% | 57% |

The bars cover the sampling alone. Incoherent scattering, absorption, scattering by several phonons and the modes' widths are left out, as is which Q and E an instrument can reach. In S2 52% of the rms force at 300 K isn't harmonic, so its values at that temperature and above are rough. No separate long-range electric term is added to the phonons, so the splitting of longitudinal from transverse optical modes is missing at Γ and rough near it. Neutrons are strongly absorbed by natural Hg, and that absorption is left out.

## Powder patterns and thermal motion of polymorph S2

DFT here is VASP in r²SCAN+rVV10.

The phonons here are calculated in the learned interatomic potential that was used for the structure search.

A powder pattern is how a laboratory would recognise the phase. The lines' places follow from the cell by Bragg's law, λ = 2d sin θ, and their strengths from the structure factor F = Σ f·exp(−2π² g·U·g)·exp(2πi g·r), summed over the atoms. Here g is the reciprocal vector of length 1/d, r an atom's place, U its tensor of mean square displacements, and f its scattering strength. For X-rays f starts at the atomic number and falls with sin θ/λ, and for neutrons it's a fixed length, which doesn't grow with the atomic number. Both come from standard tables for neutral, natural atoms. The wavelength is set to λ = 1.5406 Å (copper Kα₁) throughout.

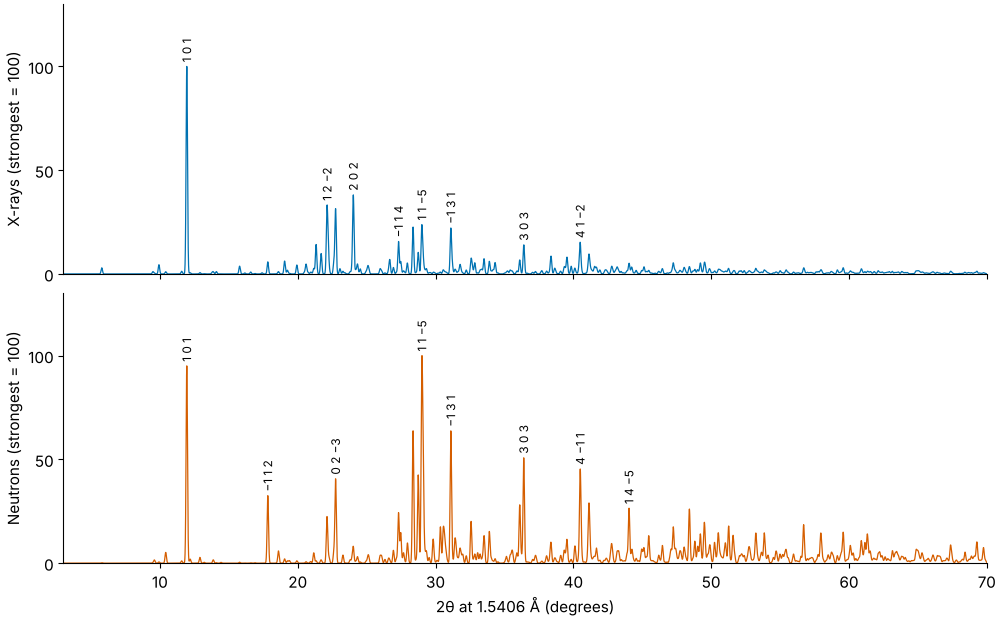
The calculated powder pattern of S2, for X-rays (top) and neutrons (bottom). Lines are given a full width of 0.12°, and some strong peaks are labelled, in the conventional cell of S2, by the reflection that adds the most at their top.

### Polymorph S2

DFT's static cell, in P1, has a = 9.261, b = 9.395 and c = 15.489 Å, with α = 101.3°, β = 97.4° and γ = 93.9°. The thermal strain comes from the learned potential's phonons in twelve strained cells. To first order it is the elastic compliance times Σ E·γ/V, where E is a mode's energy with its zero-point part, γ its Grüneisen tensor and V the volume. At 300 K that gives 0.78%, 1.93% and 2.22% along a, b and c. The cell then has a = 9.332, b = 9.575 and c = 15.832 Å, with α = 102.6°, β = 97.9° and γ = 93.1°, which is 4.4% larger in volume. The fractional coordinates are left as DFT's.

#### Thermal motion

An atom of mass m has U = Σ E·e·e*/(m·ω²), averaged over the mesh's wave vectors and summed over the branches, where E is a mode's energy with its zero-point part and e the atom's part of its eigenvector. These come from the learned potential's harmonic phonons, on a mesh of 8×8×6. A finite mesh misses a little of the longest waves' motion. At 300 K the distinct sites have the following, in Å², with B = 8π²U for the mean.

| Element and Wyckoff letter | x | y | z | Least U | Middle | Greatest | Mean U | B |
| --- | --- | --- | --- | --- | --- | --- | --- | --- |
| Cl a | 0.9108 | 0.7150 | 0.4948 | 0.0256 | 0.0295 | 0.0315 | 0.0289 | 2.28 |
| Cl a | 0.3673 | 0.0354 | 0.0597 | 0.0269 | 0.0289 | 0.0321 | 0.0293 | 2.31 |
| Cl a | 0.2540 | 0.2933 | 0.2935 | 0.0344 | 0.0706 | 0.1400 | 0.0816 | 6.45 |
| Cl a | 0.9153 | 0.6110 | 0.2481 | 0.0304 | 0.0349 | 0.0754 | 0.0469 | 3.71 |
| Cl a | 0.0011 | 0.9422 | 0.1386 | 0.0238 | 0.0652 | 0.0930 | 0.0607 | 4.79 |
| Cl a | 0.8391 | 0.5124 | 0.8633 | 0.0298 | 0.0413 | 0.0746 | 0.0486 | 3.83 |
| Cl a | 0.4721 | 0.0140 | 0.3007 | 0.0271 | 0.0319 | 0.0567 | 0.0386 | 3.04 |
| Cl a | 0.8104 | 0.0925 | 0.7637 | 0.0367 | 0.0618 | 0.0713 | 0.0566 | 4.47 |
| Cl a | 0.2659 | 0.7713 | 0.4058 | 0.0228 | 0.0499 | 0.1437 | 0.0722 | 5.70 |
| Cl a | 0.4357 | 0.2560 | 0.6766 | 0.0314 | 0.0347 | 0.1140 | 0.0600 | 4.74 |
| Cl a | 0.8530 | 0.0119 | 0.3597 | 0.0246 | 0.0506 | 0.0925 | 0.0559 | 4.41 |
| Cl a | 0.8101 | 0.3548 | 0.6078 | 0.0236 | 0.0354 | 0.0395 | 0.0328 | 2.59 |
| Cl a | 0.5402 | 0.5940 | 0.5512 | 0.0245 | 0.0339 | 0.0535 | 0.0373 | 2.94 |
| Cl a | 0.5878 | 0.9689 | 0.5323 | 0.0295 | 0.0456 | 0.0543 | 0.0431 | 3.41 |
| Cl a | 0.0859 | 0.3075 | 0.0099 | 0.0234 | 0.0368 | 0.0820 | 0.0474 | 3.74 |
| Cl a | 0.0919 | 0.0866 | 0.5803 | 0.0288 | 0.0358 | 0.0714 | 0.0453 | 3.58 |
| Cl a | 0.5640 | 0.3884 | 0.1648 | 0.0229 | 0.0313 | 0.0539 | 0.0361 | 2.85 |
| Cl a | 0.9874 | 0.7408 | 0.7371 | 0.0281 | 0.0447 | 0.0684 | 0.0471 | 3.72 |
| Cl a | 0.2900 | 0.6597 | 0.1617 | 0.0269 | 0.0429 | 0.0689 | 0.0462 | 3.65 |
| Cl a | 0.5141 | 0.7090 | 0.8048 | 0.0391 | 0.0584 | 0.0671 | 0.0548 | 4.33 |
| Cl a | 0.4726 | 0.3987 | 0.9303 | 0.0282 | 0.0298 | 0.0375 | 0.0318 | 2.51 |
| Cl a | 0.1858 | 0.6818 | 0.9259 | 0.0243 | 0.0332 | 0.1302 | 0.0626 | 4.94 |
| Cl a | 0.2634 | 0.0439 | 0.8231 | 0.0267 | 0.0415 | 0.0480 | 0.0387 | 3.06 |
| Cl a | 0.7261 | 0.3461 | 0.3644 | 0.0244 | 0.0328 | 0.0513 | 0.0362 | 2.86 |
| Cl a | 0.7371 | 0.1267 | 0.9911 | 0.0255 | 0.0342 | 0.0484 | 0.0360 | 2.84 |
| Cl a | 0.1897 | 0.4367 | 0.5333 | 0.0252 | 0.0501 | 0.0691 | 0.0481 | 3.80 |
| Cl a | 0.6580 | 0.7658 | 0.0855 | 0.0255 | 0.0303 | 0.1982 | 0.0847 | 6.69 |
| K a | 0.7004 | 0.0958 | 0.1838 | 0.0286 | 0.0349 | 0.0535 | 0.0390 | 3.08 |
| K a | 0.8023 | 0.4752 | 0.0502 | 0.0317 | 0.0368 | 0.0535 | 0.0407 | 3.21 |
| K a | 0.0234 | 0.9633 | 0.9367 | 0.0342 | 0.0484 | 0.0568 | 0.0465 | 3.67 |
| K a | 0.4744 | 0.2596 | 0.4759 | 0.0335 | 0.0418 | 0.0540 | 0.0431 | 3.41 |
| Cs a | 0.1325 | 0.3709 | 0.7687 | 0.0278 | 0.0332 | 0.0807 | 0.0472 | 3.73 |
| Cs a | 0.5890 | 0.6835 | 0.3363 | 0.0246 | 0.0313 | 0.0536 | 0.0365 | 2.88 |
| Cs a | 0.2825 | 0.8065 | 0.6301 | 0.0273 | 0.0358 | 0.0687 | 0.0439 | 3.47 |
| Au a | 0.6599 | 0.8989 | 0.7812 | 0.0296 | 0.0344 | 0.0605 | 0.0415 | 3.28 |
| Au a | 0.0818 | 0.4501 | 0.2753 | 0.0332 | 0.0430 | 0.0528 | 0.0430 | 3.39 |
| Hg a | 0.6365 | 0.3843 | 0.7707 | 0.0294 | 0.0392 | 0.0968 | 0.0551 | 4.35 |
| Hg a | 0.2460 | 0.9602 | 0.2053 | 0.0301 | 0.0347 | 0.0610 | 0.0419 | 3.31 |
| Hg a | 0.4161 | 0.7157 | 0.0130 | 0.0249 | 0.0343 | 0.0790 | 0.0461 | 3.64 |
| Hg a | 0.3231 | 0.3611 | 0.0894 | 0.0248 | 0.0408 | 0.0603 | 0.0420 | 3.32 |
| Hg a | 0.8367 | 0.0475 | 0.5683 | 0.0316 | 0.0397 | 0.0540 | 0.0418 | 3.30 |
| Hg a | 0.0442 | 0.8669 | 0.3788 | 0.0352 | 0.0387 | 0.0492 | 0.0410 | 3.24 |
| Hg a | 0.9609 | 0.4104 | 0.4459 | 0.0279 | 0.0356 | 0.0560 | 0.0398 | 3.14 |
| Hg a | 0.4954 | 0.0965 | 0.9119 | 0.0282 | 0.0354 | 0.0391 | 0.0342 | 2.70 |
| Hg a | 0.7703 | 0.6611 | 0.6386 | 0.0307 | 0.0342 | 0.0362 | 0.0337 | 2.66 |

| T (K) | Mean U of Cl | Mean U of K | Mean U of Cs | Mean U of Au | Mean U of Hg |
| --- | --- | --- | --- | --- | --- |
| 0 | 0.0051 | 0.0053 | 0.0030 | 0.0025 | 0.0024 |
| 100 | 0.0171 | 0.0150 | 0.0144 | 0.0143 | 0.0141 |
| 200 | 0.0326 | 0.0285 | 0.0284 | 0.0282 | 0.0279 |
| 300 | 0.0484 | 0.0423 | 0.0425 | 0.0423 | 0.0417 |
| 400 | 0.0643 | 0.0562 | 0.0567 | 0.0563 | 0.0556 |
| 600 | 0.0963 | 0.0841 | 0.0849 | 0.0844 | 0.0834 |
| 900 | 0.1443 | 0.1260 | 0.1274 | 0.1266 | 0.1251 |

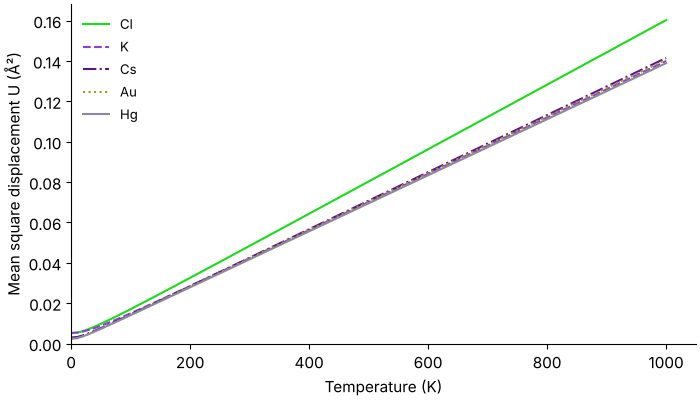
The harmonic mean square displacement along one direction in S2, averaged over directions and over each element's atoms. What remains at 0 K is zero-point motion.

#### The strongest X-ray line, worked through

For 1 0 1, d = 7.3994 Å, so 2θ = 11.95° and sin θ/λ = 0.0676 per Å. Each element's sum is over its atoms in the calculated cell of 45, and holds their phases and thermal factors.

| Element | f (electrons) | Sum, real part | Imaginary part |
| --- | --- | --- | --- |
| Cl | 16.13 | −1.314 | 0.596 |
| K | 17.70 | 3.215 | −1.988 |
| Cs | 52.58 | 2.528 | −1.537 |
| Au | 77.13 | −1.532 | 1.126 |
| Hg | 78.07 | −7.680 | 4.430 |

Adding f times each sum gives |F| = 638.7 electrons. The line's strength is |F|² times the number of equivalent reflections, 2, times the Lorentz and polarisation factor (1 + cos²2θ)/(sin²θ·cos θ) = 181.6. Neutrons have the same form without the factor 1 + cos²2θ.

#### Lines

From 2θ = 3.1° to 70°, 392 distinct reflections reach 1% of the strongest for X-rays or for neutrons. These are the 150 strongest. Reflections that overlap are listed apart.

| h k l | d (Å) | 2θ (°) | Equivalents | X-ray F (electrons) | X-ray strength (strongest = 100) | Neutron F (fm) | Neutron strength (strongest = 100) |
| --- | --- | --- | --- | --- | --- | --- | --- |
| 0 0 1 | 15.2710 | 5.78 | 2 | 52.9 | 3.0 | 2.5 | 0.2 |
| 0 1 −1 | 8.8995 | 9.93 | 2 | 111.8 | 4.5 | 7.3 | 0.6 |
| 1 0 −1 | 8.4813 | 10.42 | 2 | 57.6 | 1.1 | 22.6 | 5.5 |
| 1 0 1 | 7.3994 | 11.95 | 2 | 638.7 | 100.0 | 110.8 | 100.0 |
| 1 −1 0 | 6.8543 | 12.91 | 2 | 55.4 | 0.6 | 20.5 | 2.9 |
| 1 1 −2 | 5.6103 | 15.78 | 2 | 164.4 | 3.8 | 9.9 | 0.5 |
| −1 1 2 | 4.9709 | 17.83 | 2 | 225.8 | 5.5 | 94.6 | 33.1 |
| 0 2 −1 | 4.7654 | 18.60 | 2 | 97.2 | 0.9 | 41.7 | 5.9 |
| 0 2 0 | 4.6553 | 19.05 | 2 | 256.7 | 6.2 | 25.8 | 2.2 |
| 0 2 −2 | 4.4498 | 19.94 | 2 | 223.8 | 4.3 | 20.0 | 1.2 |
| 1 −2 1 | 4.3065 | 20.61 | 2 | 219.6 | 3.9 | 14.8 | 0.6 |
| 0 2 1 | 4.1949 | 21.16 | 2 | 135.2 | 1.4 | 42.9 | 4.9 |
| −2 1 1 | 4.1613 | 21.33 | 2 | 392.9 | 11.6 | 11.9 | 0.4 |
| 0 1 3 | 4.0920 | 21.70 | 2 | 363.0 | 9.5 | 20.5 | 1.1 |
| 1 2 −2 | 4.0152 | 22.12 | 2 | 483.3 | 16.2 | 74.9 | 13.6 |
| 1 2 0 | 4.0151 | 22.12 | 2 | 418.0 | 12.1 | 59.2 | 8.5 |
| −1 2 1 | 4.0049 | 22.18 | 2 | 293.2 | 5.9 | 32.6 | 2.6 |
| 1 −2 2 | 3.9978 | 22.22 | 2 | 313.7 | 6.8 | 6.6 | 0.1 |
| 2 1 −2 | 3.9271 | 22.62 | 2 | 280.6 | 5.2 | 48.7 | 5.5 |
| 0 2 −3 | 3.9059 | 22.75 | 2 | 690.6 | 31.2 | 135.9 | 42.5 |
| 0 0 4 | 3.8178 | 23.28 | 2 | 142.8 | 1.3 | 43.1 | 4.1 |
| 2 0 2 | 3.6997 | 24.03 | 2 | 798.6 | 37.2 | 61.4 | 7.8 |
| 1 2 1 | 3.6540 | 24.34 | 2 | 245.0 | 3.4 | 27.6 | 1.5 |
| 2 −2 0 | 3.4272 | 25.98 | 2 | 219.5 | 2.4 | 44.5 | 3.5 |
| 1 −1 4 | 3.4134 | 26.08 | 2 | 174.9 | 1.5 | 44.2 | 3.5 |
| −2 1 3 | 3.3385 | 26.68 | 2 | 376.0 | 6.6 | 27.1 | 1.2 |
| −2 2 1 | 3.3066 | 26.94 | 2 | 260.6 | 3.1 | 62.7 | 6.5 |
| −1 1 4 | 3.2623 | 27.32 | 2 | 591.2 | 15.6 | 125.4 | 25.5 |
| 2 2 −1 | 3.2438 | 27.47 | 2 | 361.7 | 5.8 | 91.6 | 13.5 |
| 1 2 2 | 3.2218 | 27.67 | 2 | 154.1 | 1.0 | 49.0 | 3.8 |
| 2 0 −4 | 3.1889 | 27.96 | 2 | 291.2 | 3.6 | 67.0 | 7.0 |
| 2 1 −4 | 3.1438 | 28.37 | 2 | 722.1 | 21.5 | 206.5 | 64.3 |
| 2 2 0 | 3.1387 | 28.41 | 2 | 205.0 | 1.7 | 51.1 | 3.9 |
| 0 3 0 | 3.1035 | 28.74 | 2 | 485.6 | 9.4 | 166.8 | 40.9 |
| 0 2 3 | 3.1020 | 28.76 | 2 | 156.0 | 1.0 | 49.1 | 3.5 |
| 1 −2 4 | 3.0773 | 28.99 | 2 | 324.1 | 4.1 | 52.8 | 4.0 |
| 1 1 −5 | 3.0761 | 29.00 | 2 | 681.7 | 18.2 | 249.0 | 89.6 |
| 1 −3 1 | 3.0664 | 29.10 | 2 | 351.4 | 4.8 | 170.2 | 41.6 |
| −2 2 2 | 3.0663 | 29.10 | 2 | 240.7 | 2.3 | 76.8 | 8.5 |
| 0 0 5 | 3.0542 | 29.22 | 2 | 212.2 | 1.7 | 60.7 | 5.2 |
| 1 0 −5 | 3.0416 | 29.34 | 2 | 253.2 | 2.5 | 60.6 | 5.2 |
| 3 −1 0 | 2.9940 | 29.82 | 2 | 44.0 | 0.1 | 78.3 | 8.4 |
| 1 −3 2 | 2.9907 | 29.85 | 2 | 142.3 | 0.7 | 56.5 | 4.4 |
| 1 1 4 | 2.9424 | 30.35 | 2 | 85.1 | 0.3 | 116.0 | 17.9 |
| 3 0 1 | 2.9237 | 30.55 | 2 | 225.6 | 1.8 | 106.2 | 14.8 |
| 2 −2 3 | 2.9157 | 30.64 | 2 | 111.5 | 0.4 | 79.6 | 8.3 |
| 0 3 1 | 2.9148 | 30.65 | 2 | 104.7 | 0.4 | 53.4 | 3.7 |
| 3 1 −1 | 2.9065 | 30.74 | 2 | 147.4 | 0.8 | 58.1 | 4.4 |
| −1 3 1 | 2.8727 | 31.11 | 2 | 791.5 | 21.2 | 228.2 | 66.0 |
| −3 1 2 | 2.8628 | 31.22 | 2 | 337.0 | 3.8 | 44.1 | 2.4 |
| 1 −1 5 | 2.8467 | 31.40 | 2 | 223.2 | 1.6 | 88.9 | 9.8 |
| 2 1 3 | 2.8388 | 31.49 | 2 | 123.6 | 0.5 | 68.3 | 5.8 |
| 1 2 −5 | 2.8133 | 31.78 | 2 | 168.3 | 0.9 | 51.4 | 3.2 |
| 1 2 3 | 2.8132 | 31.78 | 2 | 315.0 | 3.2 | 51.3 | 3.2 |
| 2 2 −4 | 2.8051 | 31.88 | 2 | 174.5 | 1.0 | 48.6 | 2.9 |
| 2 −1 4 | 2.7963 | 31.98 | 2 | 114.1 | 0.4 | 58.6 | 4.1 |
| −2 2 3 | 2.7753 | 32.23 | 2 | 237.4 | 1.8 | 54.7 | 3.5 |
| 2 0 −5 | 2.7465 | 32.58 | 2 | 455.8 | 6.4 | 133.9 | 20.9 |
| 3 1 −3 | 2.7400 | 32.66 | 2 | 314.8 | 3.0 | 10.3 | 0.1 |
| 0 1 5 | 2.7244 | 32.85 | 2 | 418.7 | 5.3 | 60.7 | 4.2 |
| 3 0 2 | 2.7077 | 33.06 | 2 | 133.7 | 0.5 | 68.1 | 5.3 |
| 2 −3 1 | 2.6940 | 33.23 | 2 | 190.2 | 1.1 | 56.9 | 3.6 |
| 3 −2 0 | 2.6724 | 33.51 | 2 | 290.6 | 2.4 | 54.8 | 3.3 |
| 0 3 2 | 2.6711 | 33.52 | 2 | 274.8 | 2.2 | 63.6 | 4.5 |
| 2 2 2 | 2.6709 | 33.52 | 2 | 260.9 | 2.0 | 51.2 | 2.9 |
| 0 2 4 | 2.6694 | 33.54 | 2 | 143.7 | 0.6 | 52.4 | 3.0 |
| 1 3 −4 | 2.6420 | 33.90 | 2 | 465.2 | 6.1 | 121.6 | 16.0 |
| 0 1 −6 | 2.6107 | 34.32 | 2 | 445.7 | 5.4 | 46.2 | 2.3 |
| 2 3 −1 | 2.5514 | 35.14 | 2 | 164.1 | 0.7 | 54.9 | 3.0 |
| −3 2 2 | 2.5247 | 35.53 | 2 | 205.0 | 1.1 | 65.6 | 4.3 |
| 3 −2 2 | 2.5200 | 35.60 | 2 | 169.8 | 0.7 | 63.7 | 4.0 |
| −2 2 4 | 2.4854 | 36.11 | 2 | 494.0 | 6.0 | 166.7 | 26.7 |
| 3 0 3 | 2.4665 | 36.40 | 2 | 631.1 | 9.6 | 219.8 | 45.8 |
| 3 2 0 | 2.4650 | 36.42 | 2 | 413.8 | 4.1 | 86.9 | 7.1 |
| −1 2 5 | 2.3433 | 38.38 | 2 | 146.2 | 0.5 | 58.1 | 2.9 |
| 2 −2 5 | 2.3429 | 38.39 | 2 | 495.0 | 5.2 | 56.5 | 2.7 |
| −4 1 1 | 2.2891 | 39.33 | 2 | 346.5 | 2.4 | 83.9 | 5.8 |
| 3 −3 1 | 2.2774 | 39.54 | 2 | 621.8 | 7.7 | 117.9 | 11.3 |
| 1 3 3 | 2.2606 | 39.84 | 2 | 430.9 | 3.6 | 46.9 | 1.8 |
| 1 4 −3 | 2.2460 | 40.11 | 2 | 332.1 | 2.1 | 98.2 | 7.7 |
| 4 1 −2 | 2.2263 | 40.48 | 2 | 562.9 | 6.0 | 152.6 | 18.2 |
| 4 −1 1 | 2.2256 | 40.50 | 2 | 518.6 | 5.1 | 150.5 | 17.7 |
| 0 4 −4 | 2.2249 | 40.51 | 2 | 266.0 | 1.3 | 101.8 | 8.1 |
| −2 2 5 | 2.2222 | 40.56 | 2 | 179.2 | 0.6 | 65.1 | 3.3 |
| 2 1 5 | 2.1936 | 41.12 | 2 | 497.1 | 4.5 | 152.4 | 17.7 |
| 2 3 2 | 2.1908 | 41.17 | 2 | 452.5 | 3.7 | 129.4 | 12.7 |
| 3 −2 4 | 2.1862 | 41.26 | 2 | 313.9 | 1.8 | 64.5 | 3.1 |
| 1 4 −4 | 2.1654 | 41.68 | 2 | 202.9 | 0.7 | 73.2 | 4.0 |
| 4 0 2 | 2.1161 | 42.70 | 2 | 58.5 | 0.1 | 64.9 | 3.0 |
| 1 −1 7 | 2.1115 | 42.79 | 2 | 395.4 | 2.6 | 95.6 | 6.5 |
| 4 1 −4 | 2.0880 | 43.30 | 2 | 269.9 | 1.2 | 87.5 | 5.3 |
| 1 4 −5 | 2.0546 | 44.04 | 2 | 510.0 | 4.1 | 192.8 | 25.0 |
| −3 3 3 | 2.0442 | 44.27 | 2 | 201.0 | 0.6 | 76.1 | 3.9 |
| −3 2 5 | 2.0142 | 44.97 | 2 | 304.4 | 1.4 | 79.9 | 4.2 |
| 2 4 0 | 2.0075 | 45.13 | 2 | 213.9 | 0.7 | 69.4 | 3.1 |
| −2 2 6 | 1.9932 | 45.47 | 2 | 278.3 | 1.1 | 133.9 | 11.4 |
| 4 2 −4 | 1.9636 | 46.19 | 2 | 268.0 | 1.0 | 73.8 | 3.4 |
| 0 4 −6 | 1.9529 | 46.46 | 2 | 384.6 | 2.1 | 106.9 | 7.0 |
| 1 0 −8 | 1.9289 | 47.08 | 2 | 53.1 | 0.0 | 87.6 | 4.6 |
| 4 2 1 | 1.9222 | 47.25 | 2 | 584.3 | 4.6 | 169.3 | 17.1 |
| −3 3 4 | 1.9161 | 47.41 | 2 | 211.5 | 0.6 | 73.5 | 3.2 |
| 2 3 −7 | 1.9045 | 47.72 | 2 | 336.0 | 1.5 | 91.7 | 4.9 |
| 0 5 −1 | 1.9011 | 47.81 | 2 | 274.4 | 1.0 | 80.8 | 3.8 |
| 4 −3 2 | 1.8784 | 48.42 | 2 | 441.7 | 2.5 | 207.5 | 24.7 |
| 2 3 4 | 1.8643 | 48.81 | 2 | 274.6 | 0.9 | 115.8 | 7.6 |
| 2 2 −8 | 1.8573 | 49.00 | 2 | 364.1 | 1.6 | 92.3 | 4.8 |
| 5 0 −2 | 1.8563 | 49.04 | 2 | 164.5 | 0.3 | 78.6 | 3.5 |
| 4 0 4 | 1.8498 | 49.22 | 2 | 646.0 | 5.1 | 158.7 | 14.0 |
| 3 −2 6 | 1.8403 | 49.49 | 2 | 508.7 | 3.1 | 160.3 | 14.2 |
| −3 4 2 | 1.8386 | 49.54 | 2 | 116.8 | 0.2 | 77.2 | 3.3 |
| 5 −1 0 | 1.8375 | 49.57 | 2 | 381.3 | 1.7 | 76.6 | 3.2 |
| 2 4 2 | 1.8270 | 49.87 | 2 | 273.0 | 0.9 | 89.0 | 4.3 |
| 3 4 −1 | 1.8250 | 49.93 | 2 | 278.5 | 0.9 | 98.5 | 5.3 |
| 1 0 8 | 1.8146 | 50.24 | 2 | 134.1 | 0.2 | 113.0 | 6.9 |
| 5 1 −1 | 1.8053 | 50.52 | 2 | 385.6 | 1.7 | 158.8 | 13.5 |
| 2 −3 7 | 1.7896 | 50.99 | 2 | 122.9 | 0.2 | 84.4 | 3.7 |
| 5 1 −3 | 1.7876 | 51.05 | 2 | 299.0 | 1.0 | 117.8 | 7.3 |
| 3 3 3 | 1.7806 | 51.27 | 2 | 350.2 | 1.4 | 167.8 | 14.7 |
| 2 −5 3 | 1.7710 | 51.56 | 2 | 88.0 | 0.1 | 99.7 | 5.1 |
| 2 −4 6 | 1.7700 | 51.59 | 2 | 298.4 | 1.0 | 132.5 | 9.0 |
| 1 2 7 | 1.7350 | 52.71 | 2 | 198.2 | 0.4 | 97.4 | 4.7 |
| 4 −3 4 | 1.7326 | 52.79 | 2 | 203.7 | 0.4 | 95.6 | 4.5 |
| 2 −1 8 | 1.7191 | 53.24 | 2 | 437.4 | 2.0 | 155.8 | 11.9 |
| 2 −2 8 | 1.7067 | 53.66 | 2 | 206.0 | 0.4 | 87.6 | 3.7 |
| −5 2 3 | 1.7010 | 53.85 | 2 | 401.2 | 1.6 | 170.8 | 14.0 |
| 0 4 5 | 1.6766 | 54.70 | 2 | 77.8 | 0.1 | 78.4 | 2.9 |
| −5 1 5 | 1.6556 | 55.46 | 2 | 183.8 | 0.3 | 80.4 | 3.0 |
| 4 4 −2 | 1.6219 | 56.71 | 2 | 469.6 | 2.0 | 186.8 | 15.4 |
| 4 −4 4 | 1.5954 | 57.74 | 2 | 279.6 | 0.7 | 82.6 | 2.9 |
| 3 2 −9 | 1.5902 | 57.95 | 2 | 375.3 | 1.2 | 166.1 | 11.8 |
| 0 6 −3 | 1.5885 | 58.02 | 2 | 365.7 | 1.1 | 95.1 | 3.9 |
| 5 −3 3 | 1.5607 | 59.15 | 2 | 451.0 | 1.6 | 87.6 | 3.2 |
| 1 3 7 | 1.5536 | 59.45 | 2 | 183.0 | 0.3 | 84.2 | 2.9 |
| 6 0 −1 | 1.5508 | 59.57 | 2 | 289.7 | 0.7 | 85.4 | 3.0 |
| 5 3 −4 | 1.5504 | 59.58 | 2 | 315.9 | 0.8 | 118.3 | 5.7 |
| 3 3 5 | 1.5499 | 59.60 | 2 | 358.5 | 1.0 | 106.6 | 4.7 |
| 3 5 0 | 1.5335 | 60.31 | 2 | 232.8 | 0.4 | 86.1 | 3.0 |
| 3 −4 7 | 1.5205 | 60.88 | 2 | 305.1 | 0.7 | 124.6 | 6.2 |
| −1 6 1 | 1.5143 | 61.15 | 2 | 354.2 | 0.9 | 156.5 | 9.7 |
| 2 −6 0 | 1.5111 | 61.29 | 2 | 211.4 | 0.3 | 103.5 | 4.2 |
| 6 −1 1 | 1.5109 | 61.31 | 2 | 68.9 | 0.0 | 87.2 | 3.0 |
| 5 −4 0 | 1.5101 | 61.34 | 2 | 264.4 | 0.5 | 121.9 | 5.8 |
| −6 2 2 | 1.4907 | 62.23 | 2 | 223.1 | 0.4 | 107.3 | 4.4 |
| 2 2 8 | 1.4712 | 63.15 | 2 | 337.2 | 0.8 | 99.6 | 3.7 |
| 1 −3 10 | 1.4678 | 63.31 | 2 | 274.8 | 0.5 | 93.8 | 3.3 |
| −2 6 2 | 1.4363 | 64.86 | 2 | 327.6 | 0.7 | 109.7 | 4.4 |
| −3 5 5 | 1.3890 | 67.36 | 2 | 364.5 | 0.8 | 144.1 | 7.1 |
| 6 2 −6 | 1.3700 | 68.42 | 2 | 244.6 | 0.4 | 103.8 | 3.6 |
| 0 7 −4 | 1.3554 | 69.27 | 2 | 291.2 | 0.5 | 133.4 | 5.9 |
| −4 2 9 | 1.3547 | 69.31 | 2 | 306.0 | 0.5 | 97.6 | 3.1 |

### Limits

As a test, six supercells were drawn from the harmonic phonons' own distribution of displacements, with zero-point motion. This is the rms force that the harmonic constants miss in them, as a share of the whole, at the first of 100, 300 and 600 K where it passes 40%. A large share need not shift an element's mean frequency much.

| T (K) | All atoms of S2 | Cl | K | Cs | Au | Hg |
| --- | --- | --- | --- | --- | --- | --- |
| 300 | 52% | 52% | 47% | 47% | 34% | 57% |

Texture, absorption, anomalous scattering and diffuse scattering are left out. Neutrons are strongly absorbed by natural Hg, and that absorption is left out. In S2 52% of the rms force at 300 K isn't harmonic, so its values at that temperature and above are rough. No separate long-range electric term is added to the phonons, so the splitting of longitudinal from transverse optical modes is missing at Γ and rough near it.

## Local structure and the atoms' vibrations of polymorph S2

The phonons here are calculated in the learned interatomic potential that was used for the structure search.

Total scattering and X-ray absorption fine structure see distances between atoms, blurred by vibration. Neighbours tend to move together, so the blur is less than their separate motions would give. For two atoms joined by the unit vector d, the mean square relative displacement is σ² = d·U₁·d + d·U₂·d − 2⟨(d·u₁)(d·u₂)⟩, where U is an atom's own mean square displacement and the last term is summed over all the phonons with their phases.

### Polymorph S2

The phonons are the learned potential's, from a supercell of 225 atoms and a mesh of 8×8×6 wave vectors. Distances are those of its static structure, with no thermal expansion.

#### Near contacts

Each row is a set of contacts that symmetry makes equal, in the first shell of its two elements. Two elements are listed if their shortest distance is within 1.25 times the larger of their nearest-neighbour distances. A shell ends at the widest gap in their distances that begins within 1.35 times the shortest. σ² is in Å². The last column is the share of the two atoms' separate motion at 300 K that their moving together removes.

| Pair | Length (Å) | In the primitive cell | σ² at 20 K | σ² at 100 K | σ² at 200 K | σ² at 300 K | σ² at 450 K | σ² at 600 K | Correlation |
| --- | --- | --- | --- | --- | --- | --- | --- | --- | --- |
| K–Cl | 3.045 | 1 | 0.0057 | 0.0076 | 0.0123 | 0.0175 | 0.0257 | 0.0340 | 77% |
| K–Cl | 3.084 | 1 | 0.0061 | 0.0087 | 0.0145 | 0.0209 | 0.0308 | 0.0408 | 68% |
| K–Cl | 3.099 | 1 | 0.0063 | 0.0089 | 0.0149 | 0.0214 | 0.0316 | 0.0418 | 67% |
| K–Cl | 3.105 | 1 | 0.0067 | 0.0101 | 0.0171 | 0.0248 | 0.0366 | 0.0486 | 76% |
| K–Cl | 3.113 | 1 | 0.0064 | 0.0092 | 0.0154 | 0.0223 | 0.0328 | 0.0435 | 69% |
| K–Cl | 3.114 | 1 | 0.0064 | 0.0090 | 0.0150 | 0.0217 | 0.0319 | 0.0423 | 68% |
| K–Cl | 3.123 | 1 | 0.0066 | 0.0096 | 0.0163 | 0.0235 | 0.0347 | 0.0460 | 66% |
| K–Cl | 3.141 | 1 | 0.0067 | 0.0099 | 0.0169 | 0.0245 | 0.0361 | 0.0478 | 64% |
| K–Cl | 3.149 | 1 | 0.0072 | 0.0116 | 0.0203 | 0.0296 | 0.0438 | 0.0581 | 71% |
| K–Cl | 3.163 | 1 | 0.0074 | 0.0113 | 0.0196 | 0.0285 | 0.0422 | 0.0560 | 70% |
| K–Cl | 3.177 | 1 | 0.0071 | 0.0110 | 0.0191 | 0.0277 | 0.0410 | 0.0544 | 58% |
| K–Cl | 3.181 | 1 | 0.0069 | 0.0113 | 0.0196 | 0.0286 | 0.0423 | 0.0561 | 49% |
| K–Cl | 3.186 | 1 | 0.0072 | 0.0116 | 0.0203 | 0.0295 | 0.0437 | 0.0579 | 56% |
| K–Cl | 3.200 | 1 | 0.0078 | 0.0123 | 0.0216 | 0.0315 | 0.0467 | 0.0619 | 62% |
| K–Cl | 3.201 | 1 | 0.0079 | 0.0128 | 0.0225 | 0.0328 | 0.0487 | 0.0646 | 63% |
| K–Cl | 3.205 | 1 | 0.0075 | 0.0120 | 0.0209 | 0.0305 | 0.0451 | 0.0599 | 59% |
| K–Cl | 3.220 | 1 | 0.0075 | 0.0126 | 0.0223 | 0.0326 | 0.0483 | 0.0641 | 52% |
| K–Cl | 3.222 | 1 | 0.0085 | 0.0143 | 0.0255 | 0.0374 | 0.0555 | 0.0737 | 69% |
| K–Cl | 3.228 | 1 | 0.0081 | 0.0133 | 0.0235 | 0.0344 | 0.0510 | 0.0678 | 60% |
| K–Cl | 3.240 | 1 | 0.0076 | 0.0129 | 0.0229 | 0.0335 | 0.0497 | 0.0660 | 46% |
| K–Cl | 3.251 | 1 | 0.0087 | 0.0154 | 0.0279 | 0.0409 | 0.0607 | 0.0807 | 59% |
| K–Cl | 3.268 | 1 | 0.0091 | 0.0169 | 0.0307 | 0.0452 | 0.0672 | 0.0894 | 39% |
| K–Cl | 3.305 | 1 | 0.0088 | 0.0179 | 0.0330 | 0.0486 | 0.0723 | 0.0961 | 39% |
| K–Cl | 3.310 | 1 | 0.0100 | 0.0195 | 0.0359 | 0.0530 | 0.0789 | 0.1049 | 28% |
| K–Cl | 3.315 | 1 | 0.0081 | 0.0150 | 0.0270 | 0.0397 | 0.0589 | 0.0783 | 35% |
| K–Cl | 3.318 | 1 | 0.0092 | 0.0185 | 0.0340 | 0.0502 | 0.0746 | 0.0992 | 40% |
| K–Cl | 3.332 | 1 | 0.0107 | 0.0251 | 0.0473 | 0.0700 | 0.1044 | 0.1390 | 34% |
| K–Cl | 3.375 | 1 | 0.0109 | 0.0220 | 0.0410 | 0.0605 | 0.0902 | 0.1200 | 21% |
| K–Cl | 3.386 | 1 | 0.0114 | 0.0246 | 0.0460 | 0.0681 | 0.1015 | 0.1351 | 19% |
| K–Cl | 3.406 | 1 | 0.0098 | 0.0211 | 0.0393 | 0.0581 | 0.0865 | 0.1151 | 31% |
| K–Cl | 3.528 | 1 | 0.0129 | 0.0314 | 0.0596 | 0.0886 | 0.1322 | 0.1760 | 10% |
| Cs–Cl | 3.370 | 1 | 0.0047 | 0.0076 | 0.0133 | 0.0194 | 0.0287 | 0.0380 | 68% |
| Cs–Cl | 3.405 | 1 | 0.0051 | 0.0082 | 0.0145 | 0.0211 | 0.0313 | 0.0415 | 64% |
| Cs–Cl | 3.408 | 1 | 0.0051 | 0.0087 | 0.0154 | 0.0225 | 0.0333 | 0.0442 | 66% |
| Cs–Cl | 3.409 | 1 | 0.0050 | 0.0082 | 0.0144 | 0.0210 | 0.0312 | 0.0414 | 63% |
| Cs–Cl | 3.413 | 1 | 0.0046 | 0.0094 | 0.0170 | 0.0250 | 0.0371 | 0.0493 | 58% |
| Cs–Cl | 3.416 | 1 | 0.0055 | 0.0091 | 0.0162 | 0.0236 | 0.0351 | 0.0466 | 76% |
| Cs–Cl | 3.423 | 1 | 0.0053 | 0.0091 | 0.0162 | 0.0237 | 0.0351 | 0.0466 | 69% |
| Cs–Cl | 3.449 | 1 | 0.0056 | 0.0100 | 0.0180 | 0.0264 | 0.0392 | 0.0521 | 65% |
| Cs–Cl | 3.451 | 1 | 0.0057 | 0.0104 | 0.0188 | 0.0276 | 0.0410 | 0.0545 | 71% |
| Cs–Cl | 3.452 | 1 | 0.0055 | 0.0097 | 0.0174 | 0.0255 | 0.0379 | 0.0504 | 66% |
| Cs–Cl | 3.471 | 1 | 0.0059 | 0.0107 | 0.0193 | 0.0283 | 0.0421 | 0.0559 | 64% |
| Cs–Cl | 3.483 | 1 | 0.0059 | 0.0105 | 0.0190 | 0.0279 | 0.0414 | 0.0550 | 55% |
| Cs–Cl | 3.484 | 1 | 0.0057 | 0.0108 | 0.0197 | 0.0289 | 0.0430 | 0.0571 | 55% |
| Cs–Cl | 3.502 | 1 | 0.0063 | 0.0121 | 0.0222 | 0.0327 | 0.0486 | 0.0646 | 68% |
| Cs–Cl | 3.546 | 1 | 0.0067 | 0.0136 | 0.0252 | 0.0372 | 0.0555 | 0.0738 | 62% |
| Cs–Cl | 3.548 | 1 | 0.0062 | 0.0135 | 0.0250 | 0.0370 | 0.0551 | 0.0733 | 51% |
| Cs–Cl | 3.551 | 1 | 0.0072 | 0.0149 | 0.0277 | 0.0409 | 0.0610 | 0.0811 | 46% |
| Cs–Cl | 3.567 | 1 | 0.0066 | 0.0127 | 0.0234 | 0.0345 | 0.0514 | 0.0683 | 42% |
| Cs–Cl | 3.584 | 1 | 0.0072 | 0.0149 | 0.0277 | 0.0410 | 0.0611 | 0.0813 | 58% |
| Cs–Cl | 3.595 | 1 | 0.0065 | 0.0132 | 0.0243 | 0.0358 | 0.0533 | 0.0709 | 44% |
| Cs–Cl | 3.616 | 1 | 0.0073 | 0.0154 | 0.0287 | 0.0425 | 0.0633 | 0.0843 | 39% |
| Cs–Cl | 3.657 | 1 | 0.0097 | 0.0245 | 0.0469 | 0.0697 | 0.1041 | 0.1387 | 49% |
| Cs–Cl | 3.664 | 1 | 0.0077 | 0.0173 | 0.0326 | 0.0483 | 0.0720 | 0.0959 | 26% |
| Cs–Cl | 3.677 | 1 | 0.0076 | 0.0171 | 0.0322 | 0.0477 | 0.0711 | 0.0946 | 25% |
| Cs–Cl | 3.697 | 1 | 0.0078 | 0.0176 | 0.0332 | 0.0492 | 0.0734 | 0.0976 | 30% |
| Cs–Cl | 3.749 | 1 | 0.0092 | 0.0308 | 0.0599 | 0.0892 | 0.1335 | 0.1778 | 26% |
| Cs–Cl | 3.869 | 1 | 0.0094 | 0.0292 | 0.0565 | 0.0841 | 0.1258 | 0.1676 | 20% |
| Cs–Cl | 3.901 | 1 | 0.0136 | 0.0420 | 0.0818 | 0.1221 | 0.1828 | 0.2435 | 17% |
| Cs–Cl | 3.937 | 1 | 0.0127 | 0.0391 | 0.0761 | 0.1135 | 0.1698 | 0.2263 | 4% |
| Cs–Cl | 3.956 | 1 | 0.0134 | 0.0425 | 0.0830 | 0.1239 | 0.1855 | 0.2471 | 8% |
| Au–Cl | 2.262 | 1 | 0.0016 | 0.0017 | 0.0020 | 0.0024 | 0.0033 | 0.0043 | 97% |
| Au–Cl | 2.269 | 1 | 0.0016 | 0.0017 | 0.0020 | 0.0025 | 0.0034 | 0.0044 | 98% |
| Au–Cl | 2.277 | 1 | 0.0017 | 0.0017 | 0.0021 | 0.0026 | 0.0036 | 0.0046 | 97% |
| Au–Cl | 2.284 | 1 | 0.0017 | 0.0018 | 0.0021 | 0.0027 | 0.0037 | 0.0047 | 98% |
| Hg–Cl | 2.292 | 1 | 0.0016 | 0.0017 | 0.0020 | 0.0025 | 0.0034 | 0.0043 | 97% |
| Hg–Cl | 2.294 | 1 | 0.0016 | 0.0017 | 0.0020 | 0.0025 | 0.0034 | 0.0044 | 97% |
| Hg–Cl | 2.301 | 1 | 0.0016 | 0.0017 | 0.0021 | 0.0027 | 0.0037 | 0.0048 | 96% |
| Hg–Cl | 2.305 | 1 | 0.0017 | 0.0018 | 0.0021 | 0.0027 | 0.0037 | 0.0048 | 95% |
| Hg–Cl | 2.311 | 1 | 0.0017 | 0.0018 | 0.0022 | 0.0028 | 0.0039 | 0.0051 | 96% |
| Hg–Cl | 2.314 | 1 | 0.0017 | 0.0018 | 0.0022 | 0.0028 | 0.0039 | 0.0050 | 95% |
| Hg–Cl | 2.315 | 1 | 0.0017 | 0.0018 | 0.0023 | 0.0030 | 0.0041 | 0.0053 | 96% |
| Hg–Cl | 2.317 | 1 | 0.0017 | 0.0018 | 0.0022 | 0.0028 | 0.0039 | 0.0051 | 94% |
| Hg–Cl | 2.320 | 1 | 0.0017 | 0.0019 | 0.0023 | 0.0030 | 0.0042 | 0.0054 | 96% |
| Hg–Cl | 2.321 | 1 | 0.0018 | 0.0019 | 0.0024 | 0.0031 | 0.0043 | 0.0056 | 95% |
| Hg–Cl | 2.321 | 1 | 0.0017 | 0.0018 | 0.0023 | 0.0029 | 0.0040 | 0.0052 | 95% |
| Hg–Cl | 2.325 | 1 | 0.0018 | 0.0019 | 0.0023 | 0.0030 | 0.0041 | 0.0053 | 94% |
| Hg–Cl | 2.326 | 1 | 0.0018 | 0.0019 | 0.0024 | 0.0031 | 0.0043 | 0.0056 | 94% |
| Hg–Cl | 2.327 | 1 | 0.0018 | 0.0019 | 0.0023 | 0.0030 | 0.0042 | 0.0054 | 95% |
| Hg–Cl | 2.332 | 1 | 0.0018 | 0.0019 | 0.0025 | 0.0032 | 0.0045 | 0.0058 | 94% |
| Hg–Cl | 2.334 | 1 | 0.0018 | 0.0020 | 0.0026 | 0.0034 | 0.0047 | 0.0061 | 95% |
| Hg–Cl | 2.343 | 1 | 0.0019 | 0.0020 | 0.0026 | 0.0034 | 0.0047 | 0.0061 | 94% |
| Hg–Cl | 2.358 | 1 | 0.0019 | 0.0021 | 0.0028 | 0.0037 | 0.0051 | 0.0067 | 94% |
| K–Au | 3.795 | 1 | 0.0083 | 0.0211 | 0.0403 | 0.0599 | 0.0896 | 0.1193 | 28% |
| K–Au | 4.082 | 1 | 0.0072 | 0.0183 | 0.0349 | 0.0518 | 0.0774 | 0.1030 | 36% |
| K–Au | 4.714 | 1 | 0.0110 | 0.0347 | 0.0677 | 0.1010 | 0.1511 | 0.2014 | 1% |
| K–Au | 5.114 | 1 | 0.0083 | 0.0219 | 0.0420 | 0.0625 | 0.0933 | 0.1243 | 30% |
| Cs–Au | 3.978 | 1 | 0.0052 | 0.0163 | 0.0319 | 0.0476 | 0.0713 | 0.0950 | 37% |

Where a shell is narrow, a measurement sees its thermal σ² and the static variance of its lengths added together. By kind, and split at any gap of over 0.2 Å, these are:

| Pair | Contacts in the primitive cell | Mean length (Å) | Static variance (Å²) | Thermal σ² at 20 K (Å²) | At 300 K | Range of lengths (Å) | Range of σ² at 300 K |
| --- | --- | --- | --- | --- | --- | --- | --- |
| K–Cl | 31 | 3.225 | 0.0116 | 0.0081 | 0.0379 | 3.045 to 3.528 | 0.0175 to 0.0886 |
| Cs–Cl | 30 | 3.575 | 0.0275 | 0.0072 | 0.0457 | 3.370 to 3.956 | 0.0194 to 0.1239 |
| Au–Cl | 4 | 2.273 | 0.0001 | 0.0017 | 0.0026 | 2.262 to 2.284 | 0.0024 to 0.0027 |
| Hg–Cl | 18 | 2.320 | 0.0003 | 0.0017 | 0.0030 | 2.292 to 2.358 | 0.0025 to 0.0037 |
| K–Au from 3.79 Å | 1 | 3.795 | 0.0000 | 0.0083 | 0.0599 | 3.795 to 3.795 | 0.0599 to 0.0599 |
| K–Au from 4.08 Å | 1 | 4.082 | 0.0000 | 0.0072 | 0.0518 | 4.082 to 4.082 | 0.0518 to 0.0518 |
| K–Au from 4.71 Å | 1 | 4.714 | 0.0000 | 0.0110 | 0.1010 | 4.714 to 4.714 | 0.1010 to 0.1010 |
| K–Au from 5.11 Å | 1 | 5.114 | 0.0000 | 0.0083 | 0.0625 | 5.114 to 5.114 | 0.0625 to 0.0625 |
| Cs–Au | 1 | 3.978 | 0.0000 | 0.0052 | 0.0476 | 3.978 to 3.978 | 0.0476 to 0.0476 |

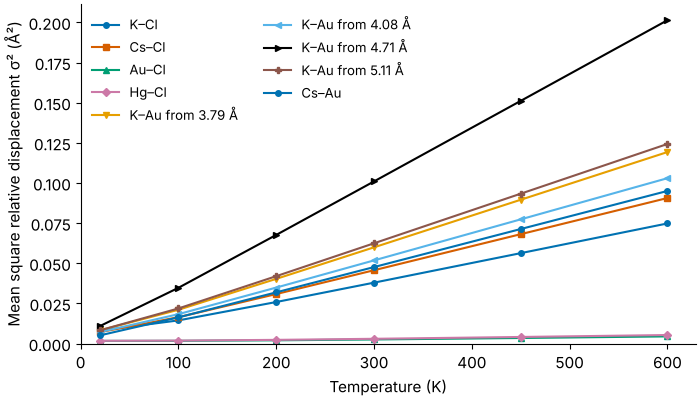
The mean σ² of each kind of near contact in S2. A stiff bond has a small value that rises slowly.

#### Pair distribution

Every pair within 13.5 Å adds a Gaussian of variance σ² at its distance. With ρᵢⱼ(r) the pairs of two elements per Å and per atom, each counted from both of its atoms, ρ the atoms per Å³ and w an element's weight, G(r) = Σ wᵢ·wⱼ·ρᵢⱼ(r)/(⟨w⟩²·r) − 4πr·ρ. Here ρ = 1/29.113. For X-rays w is taken as the atomic number, and for neutrons it is the natural element's scattering length in pymatgen's table. At 300 K, in 1/Å²:

| r (Å) | X-rays | neutrons |
| --- | --- | --- |
| 1.20 | −0.52 | −0.52 |
| 1.30 | −0.56 | −0.56 |
| 1.40 | −0.60 | −0.60 |
| 1.50 | −0.65 | −0.65 |
| 1.60 | −0.69 | −0.69 |
| 1.70 | −0.73 | −0.73 |
| 1.80 | −0.78 | −0.78 |
| 1.90 | −0.82 | −0.82 |
| 2.00 | −0.86 | −0.86 |
| 2.10 | −0.90 | −0.90 |
| 2.20 | −0.40 | −0.38 |
| 2.30 | 2.16 | 2.73 |
| 2.40 | −0.04 | 0.21 |
| 2.50 | −0.95 | −0.91 |
| 2.60 | −0.84 | −0.78 |
| 2.70 | −0.63 | −0.52 |
| 2.80 | −0.45 | −0.31 |
| 2.90 | −0.36 | −0.24 |
| 3.00 | −0.31 | −0.23 |
| 3.10 | −0.25 | −0.19 |
| 3.20 | −0.15 | −0.09 |
| 3.30 | −0.04 | 0.09 |
| 3.40 | 0.03 | 0.31 |
| 3.50 | 0.06 | 0.57 |
| 3.60 | 0.12 | 0.85 |
| 3.70 | 0.27 | 1.09 |
| 3.80 | 0.47 | 1.16 |
| 3.90 | 0.61 | 0.99 |
| 4.00 | 0.59 | 0.65 |
| 4.10 | 0.47 | 0.29 |
| 4.20 | 0.34 | 0.01 |
| 4.30 | 0.26 | −0.17 |
| 4.40 | 0.27 | −0.23 |
| 4.50 | 0.41 | −0.02 |
| 4.60 | 0.59 | 0.23 |
| 4.70 | 0.62 | −0.06 |
| 4.80 | 0.52 | −0.35 |
| 4.90 | 0.30 | −0.51 |
| 5.00 | −0.01 | −0.66 |
| 5.10 | −0.31 | −0.78 |
| 5.20 | −0.51 | −0.83 |
| 5.30 | −0.57 | −0.79 |
| 5.40 | −0.50 | −0.66 |
| 5.50 | −0.37 | −0.48 |
| 5.60 | −0.27 | −0.29 |
| 5.70 | −0.26 | −0.14 |
| 5.80 | −0.33 | −0.03 |
| 5.90 | −0.40 | 0.06 |
| 6.00 | −0.42 | 0.14 |
| 6.10 | −0.39 | 0.22 |
| 6.20 | −0.34 | 0.29 |
| 6.30 | −0.31 | 0.32 |
| 6.40 | −0.30 | 0.32 |
| 6.50 | −0.29 | 0.31 |
| 6.60 | −0.28 | 0.28 |
| 6.70 | −0.26 | 0.26 |
| 6.80 | −0.25 | 0.22 |
| 6.90 | −0.24 | 0.18 |
| 7.00 | −0.20 | 0.15 |
| 7.10 | −0.13 | 0.13 |
| 7.20 | −0.04 | 0.13 |
| 7.30 | 0.06 | 0.15 |
| 7.40 | 0.17 | 0.17 |
| 7.50 | 0.26 | 0.17 |
| 7.60 | 0.33 | 0.16 |
| 7.70 | 0.36 | 0.12 |
| 7.80 | 0.33 | 0.04 |
| 7.90 | 0.23 | −0.08 |
| 8.00 | 0.08 | −0.23 |

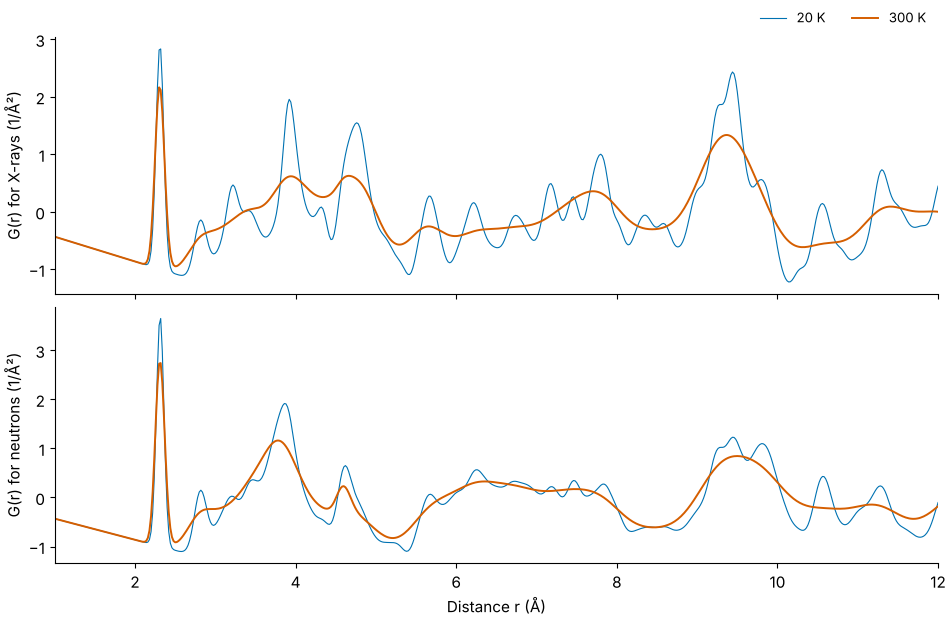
The reduced pair distribution function of S2 at 20 and 300 K, weighted for X-rays and for neutrons. The peaks' widths come from harmonic vibration alone, with no instrument's blur.

#### Kinetic energies and isotopes

An atom's kinetic energy K is half of its share of every mode's energy, and its mean force constant is its mass times its mean square angular frequency. K exceeds the classical 3kT/2 by an amount that, when hot, goes as the force constant over the mass, so among one element's sites the stiffest draws the heavy isotopes most. Modes too soft to count elsewhere are given their classical energy here. For a nominal isotope one unit heavier than the element's mean mass m, whether or not it has one, ln β = (K/kT − 3/2)/(m + 1), to first order in the mass. For the first site below at 300 K that is (40.256/25.852 − 1.5)/(35.45 + 1) = 1.57×10⁻³. Between two phases at equilibrium the difference of their 1000 ln β is the vibrational part of the fractionation, per thousand. In the heaviest elements the nucleus's size matters more.

| Element | Atoms | Nearest neighbour (Å) | K at 20 K (meV) | K at 300 K | K at 600 K | Force constant (N/m) | 1000 ln β at 300 K | At 600 K |
| --- | --- | --- | --- | --- | --- | --- | --- | --- |
| Cl | 1 | 2.801 | 12.496 | 40.256 | 78.301 | 42 | 1.57 | 0.40 |
| Cl | 1 | 2.801 | 11.983 | 40.148 | 78.247 | 39 | 1.45 | 0.37 |
| Cl | 1 | 2.262 | 14.810 | 41.699 | 79.060 | 85 | 3.10 | 0.80 |
| Cl | 1 | 2.277 | 16.744 | 41.918 | 79.165 | 91 | 3.33 | 0.85 |
| Cl | 1 | 2.321 | 14.115 | 41.398 | 78.901 | 76 | 2.78 | 0.71 |
| Cl | 1 | 2.294 | 16.492 | 41.971 | 79.197 | 93 | 3.39 | 0.87 |
| Cl | 1 | 2.334 | 16.224 | 41.695 | 79.049 | 85 | 3.10 | 0.79 |
| Cl | 1 | 2.284 | 15.430 | 41.612 | 79.008 | 82 | 3.01 | 0.77 |
| Cl | 1 | 2.301 | 15.266 | 41.755 | 79.088 | 87 | 3.16 | 0.81 |
| Cl | 1 | 2.292 | 15.710 | 41.826 | 79.124 | 89 | 3.23 | 0.83 |
| Cl | 1 | 2.315 | 15.195 | 41.667 | 79.041 | 84 | 3.07 | 0.79 |
| Cl | 1 | 2.841 | 11.235 | 39.988 | 78.166 | 34 | 1.28 | 0.32 |
| Cl | 1 | 2.327 | 16.054 | 41.678 | 79.040 | 84 | 3.08 | 0.79 |
| Cl | 1 | 2.311 | 15.342 | 41.636 | 79.023 | 83 | 3.03 | 0.78 |
| Cl | 1 | 2.326 | 14.427 | 41.390 | 78.895 | 76 | 2.77 | 0.71 |
| Cl | 1 | 2.320 | 15.599 | 41.624 | 79.014 | 83 | 3.02 | 0.77 |
| Cl | 1 | 2.332 | 16.258 | 41.707 | 79.055 | 85 | 3.11 | 0.80 |
| Cl | 1 | 2.321 | 15.219 | 41.577 | 78.992 | 81 | 2.97 | 0.76 |
| Cl | 1 | 2.792 | 11.754 | 40.112 | 78.229 | 38 | 1.42 | 0.36 |
| Cl | 1 | 2.269 | 15.454 | 41.694 | 79.053 | 85 | 3.09 | 0.79 |
| Cl | 1 | 2.755 | 11.548 | 40.037 | 78.190 | 36 | 1.34 | 0.34 |
| Cl | 1 | 2.317 | 15.393 | 41.702 | 79.057 | 85 | 3.10 | 0.80 |
| Cl | 1 | 2.343 | 15.351 | 41.440 | 78.917 | 77 | 2.83 | 0.72 |
| Cl | 1 | 2.314 | 15.920 | 41.723 | 79.067 | 86 | 3.13 | 0.80 |
| Cl | 1 | 2.358 | 15.244 | 41.353 | 78.870 | 74 | 2.73 | 0.70 |
| Cl | 1 | 2.305 | 15.143 | 41.631 | 79.022 | 83 | 3.03 | 0.78 |
| Cl | 1 | 2.325 | 14.962 | 41.559 | 78.981 | 81 | 2.95 | 0.76 |
| K | 1 | 3.105 | 10.030 | 39.741 | 78.040 | 30 | 0.93 | 0.23 |
| K | 1 | 3.045 | 10.362 | 39.820 | 78.080 | 33 | 1.01 | 0.25 |
| K | 1 | 3.123 | 8.699 | 39.496 | 77.917 | 22 | 0.69 | 0.17 |
| K | 1 | 3.113 | 9.025 | 39.550 | 77.944 | 24 | 0.75 | 0.19 |
| Cs | 1 | 3.370 | 5.254 | 39.037 | 77.686 | 27 | 0.07 | 0.02 |
| Cs | 1 | 3.405 | 5.572 | 39.061 | 77.698 | 30 | 0.08 | 0.02 |
| Cs | 1 | 3.408 | 5.787 | 39.103 | 77.719 | 34 | 0.09 | 0.02 |
| Au | 1 | 2.269 | 7.064 | 39.692 | 78.026 | 148 | 0.18 | 0.05 |
| Au | 1 | 2.262 | 6.944 | 39.687 | 78.023 | 147 | 0.18 | 0.05 |
| Hg | 1 | 2.292 | 6.729 | 39.737 | 78.052 | 160 | 0.18 | 0.05 |
| Hg | 1 | 2.321 | 6.759 | 39.626 | 77.992 | 140 | 0.16 | 0.04 |
| Hg | 1 | 2.317 | 6.871 | 39.665 | 78.012 | 147 | 0.17 | 0.04 |
| Hg | 1 | 2.326 | 6.685 | 39.617 | 77.987 | 139 | 0.16 | 0.04 |
| Hg | 1 | 2.311 | 6.779 | 39.665 | 78.013 | 147 | 0.17 | 0.04 |
| Hg | 1 | 2.301 | 6.939 | 39.687 | 78.024 | 151 | 0.17 | 0.04 |
| Hg | 1 | 2.305 | 6.754 | 39.680 | 78.021 | 149 | 0.17 | 0.04 |
| Hg | 1 | 2.343 | 6.762 | 39.581 | 77.967 | 132 | 0.15 | 0.04 |
| Hg | 1 | 2.321 | 7.015 | 39.668 | 78.014 | 147 | 0.17 | 0.04 |

### Limits

As a test, six supercells were drawn from the harmonic phonons' own distribution of displacements, with zero-point motion. This is the rms force that the harmonic constants miss in them, as a share of the whole, at the first of 100, 300 and 600 K where it passes 40%. A large share need not shift an element's mean frequency much.

| T (K) | All atoms of S2 | Cl | K | Cs | Au | Hg |
| --- | --- | --- | --- | --- | --- | --- |
| 300 | 52% | 52% | 47% | 47% | 34% | 57% |

The motion is harmonic, so the peaks are symmetric. These values have no error bar of their own. In S2 52% of the rms force at 300 K isn't harmonic, so its values at that temperature and above are rough. No separate long-range electric term is added to the phonons, so the splitting of longitudinal from transverse optical modes is missing at Γ and rough near it. Neutrons are strongly absorbed by natural Hg, and that absorption is left out.

## Optical properties of Cs3K4Hg9Au2Cl27 in polymorph S2

It is one ordered structure, in space group P1.

#### Set-up

The cell has 45 atoms, and these vectors in Å, which fix the axes x, y and z and all fractional coordinates: a₁ = (9.2602, -0.0641, 0.0713); a₂ = (-0.5669, 9.3774, 0.0222); a₃ = (-2.1199, -3.2116, 15.0038). The ground state is that of r²SCAN+rVV10 in VASP, at 600 eV on a 3×3×2 mesh, with 470 valence electrons.

```
       N       E                     dE             d eps       ncg     rms          rms(c)
DAV:   1    -0.860067162304E+03   -0.86007E+03   -0.97391E+00  7845   0.152E+01    0.838E+00
DAV:   2    -0.860053683313E+03    0.13479E-01   -0.60704E-01 10320   0.442E+00    0.509E+00
DAV:   3    -0.860061490959E+03   -0.78076E-02   -0.16510E-01 10395   0.235E+00    0.115E+00
DAV:   4    -0.860059474711E+03    0.20162E-02   -0.27028E-02  9810   0.121E+00    0.871E-01
DAV:   5    -0.860059932750E+03   -0.45804E-03   -0.82417E-03 10815   0.343E-01    0.263E-01
DAV:   6    -0.860059857977E+03    0.74773E-04   -0.94002E-04 10185   0.288E-01    0.148E-01
DAV:   7    -0.860059896186E+03   -0.38209E-04   -0.39520E-04  8220   0.827E-02    0.705E-02
DAV:   8    -0.860059875416E+03    0.20770E-04   -0.61613E-05  6480   0.672E-02    0.154E-02
DAV:   9    -0.860059875832E+03   -0.41558E-06   -0.35900E-05  5415   0.215E-02
   1 F= -.86005988E+03 E0= -.86005988E+03  d E =-.587277E-25
```

Its density was then held while many empty bands were found on other meshes. ε₂ is the sum of the squared dipoles of all the vertical transitions at each energy, broadened by Gaussians of 0.1 eV, since tetrahedra need too much memory in so large a cell. This treats electrons and holes as independent, so it has no excitons, no local fields and no transitions that need a phonon. These are the optical run's main settings.

```
ENCUT = 600
NBANDS = 594
ISMEAR = 0
SIGMA = 0.1
METAGGA = R2SCAN
LUSE_VDW = True
BPARAM = 11.95
CPARAM = 0.0093
ICHARG = 11
LOPTICS = True
OMEGAMAX = 120
NEDOS = 12001
CSHIFT = 1e-06
```

#### Convergence

Both meshes are moved off Γ by half a step, along each axis that has more than one point. A point that lies right on a light band's edge gives that edge too much weight, and here the edge is at Γ.

On the 2×2×1 mesh VASP's real part begins with the static tensor:

```
  frequency dependent      REAL DIELECTRIC FUNCTION (independent particle, no local field effects) density-density
     E(ev)        X           Y           Z
    0.000000    3.880501    3.419677    3.453806
```

On the 3×3×2 mesh VASP's real part begins with the static tensor:

```
  frequency dependent      REAL DIELECTRIC FUNCTION (independent particle, no local field effects) density-density
     E(ev)        X           Y           Z
    0.000000    3.886827    3.421832    3.457610
```

| Mesh | Distinct points | Bands | Complete to (eV) | Least direct gap (eV) | ε₁(0) along x | Along y | Along z | Mean |
| --- | --- | --- | --- | --- | --- | --- | --- | --- |
| 2×2×1 | 2 | 600 | 23.6 | 2.912 | 3.880 | 3.419 | 3.453 | 3.584 |
| 3×3×2 | 9 | 600 | 23.37 | 2.792 | 3.887 | 3.422 | 3.457 | 3.588 |

A run is complete up to its top band's lowest level, measured from the valence top. VASP rounds the number of bands up to suit its processors, so two meshes can have unlike numbers. The finer mesh is the one used from here on. As a check, the static limit was also summed directly from the dipoles at the mesh's points, as ε = 1 + (8π e²/V) Σ w r²/ΔE, where r² is the squared dipole as a mean over x, y and z, with e² = 14.400 eV Å, V = 1304.54 Å³ and w each point's weight with its spins. That gives 3.588, against 3.589 from VASP. Up to 21 eV, where both runs are complete, this sum is 3.486 on the coarser mesh and 3.490 on the finer. The table shows how this sum and the oscillator strengths build up with the transitions' energy.

| Up to (eV) | ε₁(0) so far | Electrons' worth of strength |
| --- | --- | --- |
| 3 | 1.002 | 0.02 |
| 4 | 1.131 | 1.67 |
| 5 | 1.333 | 5.52 |
| 6 | 1.595 | 13.28 |
| 7 | 2.008 | 29.55 |
| 8 | 2.238 | 41.65 |
| 9 | 2.433 | 55.02 |
| 10 | 2.627 | 71.60 |
| 12 | 2.909 | 103.59 |
| 14 | 3.132 | 139.33 |
| 16 | 3.307 | 176.03 |
| 18 | 3.402 | 201.98 |
| 20 | 3.464 | 223.04 |
| 22 | 3.518 | 245.39 |
| 24 | 3.553 | 262.98 |
| 26 | 3.571 | 273.43 |
| 28 | 3.581 | 280.00 |
| 30 | 3.585 | 283.25 |
| all | 3.588 | 293.85 |

A complete set of bands would give about the cell's 470 electrons, so 176 are missing, all in transitions above 23.37 eV. One electron's strength at the energy ΔE adds (4π e² ħ²/mV)/ΔE² = 1.06 eV²/ΔE² to the static permittivity. So the permittivity here is too low, by at most 176 × 1.06/23.37² = 0.34, and by less as far as those transitions lie higher.

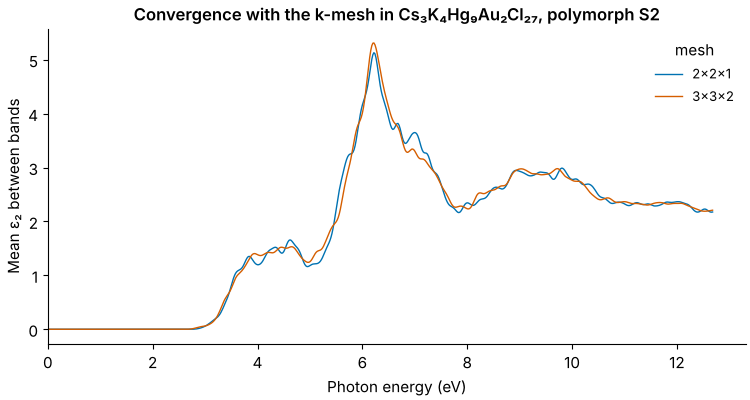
The mean ε₂ of transitions between bands on each k-mesh, as calculated, with no shift and no further smoothing.

#### The gap

The band edges were sought on the finer mesh and in a further run at the held density, at Γ and at the band edges' own points. These are VASP's levels in eV round the gap, where the edges and the least direct gap lie.

```
 k-point     2 :      -0.3333    0.3333    0.5000
  band No.  band energies     occupation
    234       0.6559      2.00000
    235       0.7546      2.00000
    236       3.7632      0.00000
    237       4.0462      0.00000
 k-point     3 :       0.0000    0.0000    0.0000
  band No.  band energies     occupation
    234       0.6768      2.00000
    235       0.6899      2.00000
    236       3.3852      0.00000
    237       3.8440      0.00000
```

So r²SCAN+rVV10 has the valence top at (-0.333, 0.333, 0.5) and the conduction bottom at Γ, and its gap is 3.3852 − 0.7546 = 2.631 eV. The least direct gap is 2.695 eV, at Γ.

A semilocal functional tends to make gaps too narrow, so the levels were calculated again in the hybrid HSE06. A gap needs fewer k-points than a spectrum does. It was run at 500 eV on a 2×2×1 mesh, with the band edges' own points added at no weight where the mesh lacks them. r²SCAN was run first with the same settings and no rVV10, to give the starting orbitals and a gap to compare with.

```
 k-point     5 :      -0.3333    0.3333    0.5000
  band No.  band energies     occupation
    234       0.6728      2.00000
    235       0.7698      2.00000
    236       3.7909      0.00000
    237       4.0735      0.00000
 k-point     1 :       0.0000    0.0000    0.0000
  band No.  band energies     occupation
    234       0.6932      2.00000
    235       0.7059      2.00000
    236       3.4249      0.00000
    237       3.8715      0.00000
```

Its gap is 3.4249 − 0.7698 = 2.655 eV, and its least direct gap among these few points 2.719 eV. The hybrid then took these settings and cycles.

```
ENCUT = 500
NBANDS = 260
GGA = PE
LHFCALC = True
HFSCREEN = 0.20787
PRECFOCK = Fast
```

```
       N       E                     dE             d eps       ncg     rms          rms(c)
DAV:   1    -0.147597944226E+03   -0.14760E+03   -0.51964E+00  3500   0.112E+01    0.218E+01
DAV:   2    -0.147672010591E+03   -0.74066E-01   -0.53869E-01  4420   0.263E+00    0.189E+01
DAV:   3    -0.147666272846E+03    0.57377E-02   -0.38118E-02  4860   0.789E-01    0.150E+01
DAV:   4    -0.147662243235E+03    0.40296E-02   -0.80737E-03  3060   0.349E-01    0.114E+01
DAV:   5    -0.147661059618E+03    0.11836E-02   -0.23177E-03  1940   0.219E-01    0.865E+00
DAV:   6    -0.147660741500E+03    0.31812E-03   -0.23082E-03  1840   0.242E-01    0.658E+00
DAV:   7    -0.147660719682E+03    0.21818E-04   -0.14694E-03  1600   0.219E-01
   1 F= -.14766072E+03 E0= -.14766072E+03  d E =-.121563E-26
```

These are its levels at every point that was run.

```
 k-point     1 :       0.0000    0.0000    0.0000
  band No.  band energies     occupation
    234       0.0958      2.00000
    235       0.2114      2.00000
    236       3.7600      0.00000
    237       4.2389      0.00000
 k-point     2 :       0.5000    0.0000    0.0000
  band No.  band energies     occupation
    234       0.1455      2.00000
    235       0.2117      2.00000
    236       4.2240      0.00000
    237       4.4942      0.00000
 k-point     3 :       0.0000    0.5000    0.0000
  band No.  band energies     occupation
    234       0.2248      2.00000
    235       0.2460      2.00000
    236       4.1719      0.00000
    237       4.2337      0.00000
 k-point     4 :       0.5000    0.5000    0.0000
  band No.  band energies     occupation
    234       0.1214      2.00000
    235       0.2266      2.00000
    236       4.2564      0.00000
    237       4.5652      0.00000
 k-point     5 :      -0.3333    0.3333    0.5000
  band No.  band energies     occupation
    234       0.1243      2.00000
    235       0.2511      2.00000
    236       4.1561      0.00000
    237       4.4712      0.00000
```

The valence top lies at (-0.333, 0.333, 0.5) and the conduction bottom at Γ, so the gap is 3.7600 − 0.2511 = 3.509 eV. Among these points the least direct gap is 3.549 eV, at Γ. At the same settings the hybrid thus changes the gap by +0.854 eV. Those settings, with no rVV10, a lower cutoff and fewer points, take the gap from r²SCAN+rVV10's 2.631 to 2.655 eV, which no error bar here covers. Against the gap of the spectrum's own bands, HSE06's lies 3.5089 − 2.6306 = 0.8783 eV higher. Moving all their empty levels up by that puts their least direct gap at 2.695 + 0.878 = 3.57 eV.

For an error bar both were run again on a 1×1×1 mesh. First r²SCAN, then HSE06:

```
 k-point     2 :      -0.3333    0.3333    0.5000
  band No.  band energies     occupation
    234       0.6714      2.00000
    235       0.7686      2.00000
    236       3.7932      0.00000
    237       4.0765      0.00000
 k-point     1 :       0.0000    0.0000    0.0000
  band No.  band energies     occupation
    234       0.6925      2.00000
    235       0.7046      2.00000
    236       3.4269      0.00000
    237       3.8748      0.00000
```

```
 k-point     2 :      -0.3333    0.3333    0.5000
  band No.  band energies     occupation
    234       0.1296      2.00000
    235       0.2586      2.00000
    236       4.1539      0.00000
    237       4.4707      0.00000
 k-point     1 :       0.0000    0.0000    0.0000
  band No.  band energies     occupation
    234       0.0879      2.00000
    235       0.2037      2.00000
    236       3.7756      0.00000
    237       4.2532      0.00000
```

Here the gaps are 3.4269 − 0.7686 = 2.658 eV and 3.7756 − 0.2586 = 3.517 eV, so the hybrid's change is +0.859 eV. HSE06's gaps on the two meshes differ by |3.5089 − 3.5170| = 0.0081 eV.

Heavy atoms' orbitals make up part of the band edges, so r²SCAN was also run with spinors and spin–orbit coupling, self-consistently on a 2×2×1 mesh with the band edges' own points added. Without the coupling it gave edges that are already printed above. These are the edges with it, where each level holds one electron.

```
 k-point     5 :      -0.3333    0.3333    0.5000
  band No.  band energies     occupation
    467       0.8453      1.00000
    468       0.8599      1.00000
    469       0.9229      1.00000
    470       0.9555      1.00000
    471       3.7891      0.00000
    472       3.7941      0.00000
    473       4.0740      0.00000
    474       4.0751      0.00000
 k-point     1 :       0.0000    0.0000    0.0000
  band No.  band energies     occupation
    467       0.8504      1.00000
    468       0.8504      1.00000
    469       0.9187      1.00000
    470       0.9187      1.00000
    471       3.4296      0.00000
    472       3.4296      0.00000
    473       3.8716      0.00000
    474       3.8716      0.00000
```

The gap goes from 3.4249 − 0.7698 = 2.655 eV to 3.4296 − 0.9555 = 2.474 eV, a change of -0.181 eV. Added to HSE06's gap, that gives 3.33 eV. The spectrum below leaves the coupling out.

#### Which transitions are allowed

A transition's oscillator strength along an axis is f = ΔE |r|² / (ħ²/2m), with r the dipole between its two states, read from VASP's file WAVEDER. It is added up over degenerate levels, for one spin. ħ²/2m is 3.810 eV Å². Here and below, physical constants are CODATA's. V1 is the highest filled band and C1 the lowest empty one. Here a transition counts as allowed if f reaches 0.05 along some axis, as forbidden if it stays under 0.001, and as weak in between. These are the lowest at the points of the further run, among those from at most the 11 highest filled bands to at most the 7 lowest empty ones, with r²SCAN+rVV10's own energies.

At (-0.167, 0.167, 0.25):

| ΔE (eV) | From | To | r² along x, y, z (Å²) | f along x | f along y | f along z | Kind |
| --- | --- | --- | --- | --- | --- | --- | --- |
| 2.793 | V1 (Cl p 43%, Au d 43% and Hg d 10%) | C1 (Hg s 37%, Cl p 31%, Hg d 13% and Cl s 10%) | 0.0027, 0.0017, 0.0121 | 0.0020 | 0.0012 | 0.0088 | weak |
| 2.854 | V2 (Au d 43% and Cl p 40%) | C1 (Hg s 37%, Cl p 31%, Hg d 13% and Cl s 10%) | 0.0080, 0.0116, 0.0070 | 0.0060 | 0.0087 | 0.0053 | weak |
| 2.916 | V3 (Au d 55% and Cl p 39%) | C1 (Hg s 37%, Cl p 31%, Hg d 13% and Cl s 10%) | 0.0014, 0.0003, 0.0055 | 0.0011 | 0.0003 | 0.0042 | weak |
| 3.035 | V4 (Cl p 48% and Au d 38%) | C1 (Hg s 37%, Cl p 31%, Hg d 13% and Cl s 10%) | 0.0000, 0.0015, 0.0014 | 0.0000 | 0.0012 | 0.0011 | weak |
| 3.062 | V5 (Cl p 47%, Au d 28% and Hg d 18%) | C1 (Hg s 37%, Cl p 31%, Hg d 13% and Cl s 10%) | 0.0042, 0.0182, 0.0010 | 0.0034 | 0.0146 | 0.0008 | weak |
| 3.107 | V6 (Cl p 47% and Au d 41%) | C1 (Hg s 37%, Cl p 31%, Hg d 13% and Cl s 10%) | 0.0030, 0.0003, 0.0123 | 0.0024 | 0.0003 | 0.0100 | weak |
| 3.144 | V7 (Cl p 53%, Au d 25% and Hg d 16%) | C1 (Hg s 37%, Cl p 31%, Hg d 13% and Cl s 10%) | 0.0003, 0.0079, 0.0034 | 0.0002 | 0.0065 | 0.0028 | weak |
| 3.168 | V1 (Cl p 43%, Au d 43% and Hg d 10%) | C2 (Cl p 37%, Hg s 37% and Hg d 12%) | 0.0006, 0.0023, 0.0021 | 0.0005 | 0.0019 | 0.0018 | weak |
| 3.229 | V2 (Au d 43% and Cl p 40%) | C2 (Cl p 37%, Hg s 37% and Hg d 12%) | 0.0051, 0.0024, 0.0184 | 0.0043 | 0.0020 | 0.0156 | weak |
| 3.239 | V8 (Cl p 63%, Au d 18% and Hg d 13%) | C1 (Hg s 37%, Cl p 31%, Hg d 13% and Cl s 10%) | 0.0006, 0.1143, 0.0291 | 0.0005 | 0.0971 | 0.0247 | allowed |
| 3.292 | V3 (Au d 55% and Cl p 39%) | C2 (Cl p 37%, Hg s 37% and Hg d 12%) | 0.0035, 0.0001, 0.0072 | 0.0031 | 0.0001 | 0.0063 | weak |
| 3.315 | V1 (Cl p 43%, Au d 43% and Hg d 10%) | C3 (Cl p 38%, Hg s 37% and Hg d 12%) | 0.0017, 0.0060, 0.0037 | 0.0015 | 0.0052 | 0.0032 | weak |

At (-0.333, 0.333, 0.5):

| ΔE (eV) | From | To | r² along x, y, z (Å²) | f along x | f along y | f along z | Kind |
| --- | --- | --- | --- | --- | --- | --- | --- |
| 3.009 | V1 (Cl p 44%, Au d 39% and Hg d 11%) | C1 (Hg s 39%, Cl p 35% and Hg d 12%) | 0.0011, 0.0106, 0.0059 | 0.0009 | 0.0084 | 0.0046 | weak |
| 3.107 | V2 (Au d 46% and Cl p 40%) | C1 (Hg s 39%, Cl p 35% and Hg d 12%) | 0.0011, 0.0026, 0.0068 | 0.0009 | 0.0021 | 0.0056 | weak |
| 3.140 | V3 (Au d 47% and Cl p 42%) | C1 (Hg s 39%, Cl p 35% and Hg d 12%) | 0.0035, 0.0088, 0.0060 | 0.0029 | 0.0072 | 0.0049 | weak |
| 3.263 | V4 (Cl p 45%, Au d 31% and Hg d 16%) | C1 (Hg s 39%, Cl p 35% and Hg d 12%) | 0.0183, 0.0041, 0.0213 | 0.0157 | 0.0035 | 0.0182 | weak |
| 3.292 | V1 (Cl p 44%, Au d 39% and Hg d 11%) | C2 (Cl p 37%, Hg s 36% and Hg d 12%) | 0.0033, 0.0076, 0.0084 | 0.0028 | 0.0066 | 0.0072 | weak |
| 3.301 | V5 (Cl p 48%, Au d 31% and Hg d 15%) | C1 (Hg s 39%, Cl p 35% and Hg d 12%) | 0.0119, 0.0262, 0.0060 | 0.0103 | 0.0227 | 0.0052 | weak |
| 3.364 | V1 (Cl p 44%, Au d 39% and Hg d 11%) | C3 (Hg s 40%, Cl p 37% and Hg d 11%) | 0.0124, 0.0005, 0.0221 | 0.0110 | 0.0005 | 0.0195 | weak |
| 3.374 | V6 (Cl p 49% and Au d 43%) | C1 (Hg s 39%, Cl p 35% and Hg d 12%) | 0.0044, 0.0001, 0.0013 | 0.0039 | 0.0001 | 0.0012 | weak |
| 3.389 | V7 (Cl p 51%, Au d 35% and Hg d 10%) | C1 (Hg s 39%, Cl p 35% and Hg d 12%) | 0.0098, 0.0395, 0.0133 | 0.0087 | 0.0351 | 0.0118 | weak |
| 3.390 | V2 (Au d 46% and Cl p 40%) | C2 (Cl p 37%, Hg s 36% and Hg d 12%) | 0.0027, 0.0066, 0.0227 | 0.0024 | 0.0059 | 0.0202 | weak |
| 3.423 | V3 (Au d 47% and Cl p 42%) | C2 (Cl p 37%, Hg s 36% and Hg d 12%) | 0.0085, 0.0008, 0.0071 | 0.0076 | 0.0007 | 0.0064 | weak |
| 3.462 | V2 (Au d 46% and Cl p 40%) | C3 (Hg s 40%, Cl p 37% and Hg d 11%) | 0.0067, 0.0116, 0.0094 | 0.0060 | 0.0106 | 0.0086 | weak |

At Γ:

| ΔE (eV) | From | To | r² along x, y, z (Å²) | f along x | f along y | f along z | Kind |
| --- | --- | --- | --- | --- | --- | --- | --- |
| 2.695 | V1 (Au d 46% and Cl p 40%) | C1 (Hg s 36%, Cl p 28%, Hg d 14% and Cl s 12%) | 0.0094, 0.0208, 0.0000 | 0.0066 | 0.0147 | 0.0000 | weak |
| 2.708 | V2 (Au d 44% and Cl p 40%) | C1 (Hg s 36%, Cl p 28%, Hg d 14% and Cl s 12%) | 0.0045, 0.0009, 0.0086 | 0.0032 | 0.0007 | 0.0061 | weak |
| 2.781 | V3 (Au d 56% and Cl p 40%) | C1 (Hg s 36%, Cl p 28%, Hg d 14% and Cl s 12%) | 0.0009, 0.0003, 0.0057 | 0.0006 | 0.0003 | 0.0042 | weak |
| 2.872 | V4 (Cl p 46%, Au d 38% and Hg d 10%) | C1 (Hg s 36%, Cl p 28%, Hg d 14% and Cl s 12%) | 0.0012, 0.0000, 0.0004 | 0.0009 | 0.0000 | 0.0003 | forbidden |
| 2.933 | V5 (Cl p 53%, Au d 21% and Hg d 20%) | C1 (Hg s 36%, Cl p 28%, Hg d 14% and Cl s 12%) | 0.0039, 0.0235, 0.0001 | 0.0030 | 0.0181 | 0.0001 | weak |
| 2.962 | V6 (Au d 46% and Cl p 45%) | C1 (Hg s 36%, Cl p 28%, Hg d 14% and Cl s 12%) | 0.0001, 0.0090, 0.0261 | 0.0001 | 0.0070 | 0.0203 | weak |
| 3.029 | V7 (Cl p 52%, Au d 22% and Hg d 19%) | C1 (Hg s 36%, Cl p 28%, Hg d 14% and Cl s 12%) | 0.0209, 0.0463, 0.0037 | 0.0166 | 0.0369 | 0.0029 | weak |
| 3.116 | V8 (Cl p 60%, Au d 19% and Hg d 14%) | C1 (Hg s 36%, Cl p 28%, Hg d 14% and Cl s 12%) | 0.0152, 0.0166, 0.0803 | 0.0125 | 0.0136 | 0.0657 | allowed |
| 3.154 | V1 (Au d 46% and Cl p 40%) | C2 (Cl p 38%, Hg s 37% and Hg d 13%) | 0.0028, 0.0018, 0.0057 | 0.0023 | 0.0015 | 0.0047 | weak |
| 3.167 | V2 (Au d 44% and Cl p 40%) | C2 (Cl p 38%, Hg s 37% and Hg d 13%) | 0.0025, 0.0019, 0.0132 | 0.0021 | 0.0016 | 0.0110 | weak |
| 3.218 | V9 (Cl p 68% and Hg d 19%) | C1 (Hg s 36%, Cl p 28%, Hg d 14% and Cl s 12%) | 0.0555, 0.0000, 0.0175 | 0.0469 | 0.0000 | 0.0147 | weak |
| 3.239 | V3 (Au d 56% and Cl p 40%) | C2 (Cl p 38%, Hg s 37% and Hg d 13%) | 0.0007, 0.0007, 0.0017 | 0.0006 | 0.0006 | 0.0015 | weak |

The lowest transition, at Γ, goes from Au d 46% and Cl p 40% to Hg s 36%, Cl p 28%, Hg d 14% and Cl s 12%. It is weak, with f = 0.015 along y. The lowest allowed one at the points listed lies 0.421 eV higher, at Γ.

#### The spectrum

These are rows of VASP's imaginary part, every 0.1 eV and then every 0.5, on the 3×3×2 mesh, from just under the gap, before any shift.

```
  frequency dependent IMAGINARY DIELECTRIC FUNCTION (independent particle, no local field effects) density-density
     E(ev)      X         Y         Z
    2.400000    0.000000    0.000000    0.000000
    2.500000    0.000000    0.000000    0.000001
    2.600000    0.000051    0.000052    0.000174
    2.700000    0.001724    0.002430    0.003684
    2.800000    0.014688    0.023227    0.018554
    2.900000    0.036233    0.054006    0.040600
    3.000000    0.051039    0.065830    0.064185
    3.100000    0.086744    0.110844    0.101114
    3.200000    0.148171    0.249491    0.182057
    3.300000    0.281269    0.455355    0.433715
    3.400000    0.473027    0.639034    0.662258
    3.500000    0.666110    0.827681    0.757980
    3.600000    0.789652    1.246137    0.879644
    3.700000    0.849593    1.472415    0.918497
    3.800000    1.031831    1.639120    1.062953
    3.900000    1.252153    1.586198    1.347020
    4.000000    1.384314    1.508562    1.252702
    4.100000    1.330085    1.589212    1.220024
    4.200000    1.367231    1.549155    1.354734
    4.300000    1.385011    1.479534    1.389460
    4.400000    1.498694    1.530523    1.457657
    4.500000    1.681730    1.409270    1.419665
    4.600000    1.846619    1.309272    1.405039
    4.700000    1.881357    1.179038    1.481810
    4.800000    1.737847    1.050927    1.338380
    4.900000    1.635660    0.941276    1.253445
    5.000000    1.722639    0.914007    1.141841
    5.100000    2.070138    0.945221    1.185105
    5.200000    2.236706    0.934011    1.209050
    5.300000    2.493939    1.070286    1.327369
    5.400000    2.902284    1.119040    1.548664
    5.500000    3.272268    1.027199    1.704829
    5.600000    3.745631    1.187693    2.077282
    5.700000    4.527151    1.447327    2.467510
    5.800000    5.222495    1.774847    2.777401
    5.900000    5.697183    2.311926    3.239397
    6.000000    5.931523    2.664347    3.356318
    6.100000    7.127508    3.276697    3.694347
    6.200000    8.026499    3.646099    4.260530
    6.300000    7.614907    3.410128    4.124120
    6.400000    6.893054    3.081300    3.605734
    6.500000    6.198328    2.860924    3.267820
    6.600000    5.591220    2.695156    3.207362
    6.700000    5.130172    2.685812    3.335463
    6.800000    4.419668    2.691043    3.005864
    6.900000    4.239289    2.884112    2.791503
    7.000000    4.021342    3.138825    2.735850
    7.100000    3.629054    3.074478    2.777748
    7.200000    3.564333    3.001350    2.833093
    7.300000    3.276074    3.126104    2.569101
    7.400000    3.035633    3.299959    2.274999
    7.500000    2.825825    3.014246    2.240397
    7.600000    2.699151    2.606131    2.229290
    7.700000    2.490331    2.304021    2.170752
    7.800000    2.380831    2.270279    2.159170
    7.900000    2.375906    2.231957    2.233373
    8.000000    2.322078    2.174426    2.208829
    8.100000    2.391840    2.258281    2.271529
    8.200000    2.578679    2.516715    2.416955
    8.300000    2.538901    2.624997    2.411508
    8.400000    2.486685    2.780258    2.400275
    8.500000    2.474412    2.780673    2.459581
    8.600000    2.545894    2.785187    2.577559
    8.700000    2.650718    2.720122    2.616598
    8.800000    2.782170    2.787278    2.746440
    8.900000    2.815517    3.006465    2.950449
    9.000000    2.867723    3.025813    3.031144
    9.100000    2.947230    2.952250    2.969044
    9.200000    2.882777    2.923837    2.912216
    9.300000    2.845136    2.880928    2.921881
    9.400000    2.813607    2.887188    2.893353
    9.500000    2.750358    3.001950    2.875055
    9.600000    2.677932    3.143356    2.904631
    9.700000    2.740794    3.197276    2.990569
    9.800000    2.739900    3.040669    2.962142
    9.900000    2.650454    2.935824    2.863502
   10.000000    2.530739    2.926785    2.828928
   10.100000    2.539964    2.807743    2.875845
   10.200000    2.558779    2.728021    2.842678
   10.300000    2.496021    2.619531    2.649256
   10.400000    2.394995    2.488274    2.565344
   10.500000    2.333567    2.397034    2.500191
   10.600000    2.340396    2.385314    2.523334
   10.700000    2.362375    2.385010    2.556988
   10.800000    2.348564    2.312473    2.467698
   10.900000    2.319825    2.330834    2.412474
   11.000000    2.331449    2.344700    2.427734
   11.100000    2.270098    2.301167    2.437449
   11.200000    2.239107    2.302650    2.444448
   11.300000    2.270828    2.258895    2.448189
   11.400000    2.235461    2.237078    2.455583
   11.500000    2.246760    2.244765    2.454478
   11.600000    2.282890    2.247066    2.486849
   11.700000    2.259387    2.294435    2.502629
   11.800000    2.193113    2.376702    2.433251
   11.900000    2.175089    2.420763    2.399677
   12.000000    2.209977    2.388090    2.392057
   12.100000    2.239433    2.340919    2.418333
   12.200000    2.181907    2.309982    2.392942
   12.300000    2.126309    2.292843    2.366639
   12.400000    2.081175    2.264319    2.314874
   12.500000    2.032162    2.255103    2.279481
   12.600000    1.995139    2.291704    2.294274
   13.000000    1.952968    2.396708    2.307083
   13.500000    2.031992    2.627121    2.298202
   14.000000    2.165254    2.463824    2.334394
   14.500000    2.129117    2.321110    2.225966
   15.000000    2.084740    2.072382    2.166289
   15.500000    1.863491    1.816481    1.827119
   16.000000    1.477624    1.563688    1.511390
   16.500000    1.335799    1.411345    1.334652
   17.000000    1.225977    1.283081    1.287421
   17.500000    1.136606    1.167396    1.150967
   18.000000    1.061486    1.067884    1.058230
   18.500000    0.957941    0.983171    0.982067
   19.000000    0.880968    0.917101    0.918646
   19.500000    0.825211    0.898927    0.885387
   20.000000    0.790418    0.853494    0.834608
   20.500000    0.774718    0.837874    0.831243
   21.000000    0.826514    0.845037    0.901137
   21.500000    0.876266    0.916644    1.053791
   22.000000    0.819383    0.938248    0.931148
   22.500000    0.675027    0.791340    0.757001
   23.000000    0.558935    0.677306    0.651440
```

Every transition under 30 eV was moved up by the 0.878 eV that brings the gap to HSE06's, with its dipole kept, and ε₁ was found again. That takes the mean static permittivity from 3.59 to 3.33, with principal values from 3.09 to 3.68.

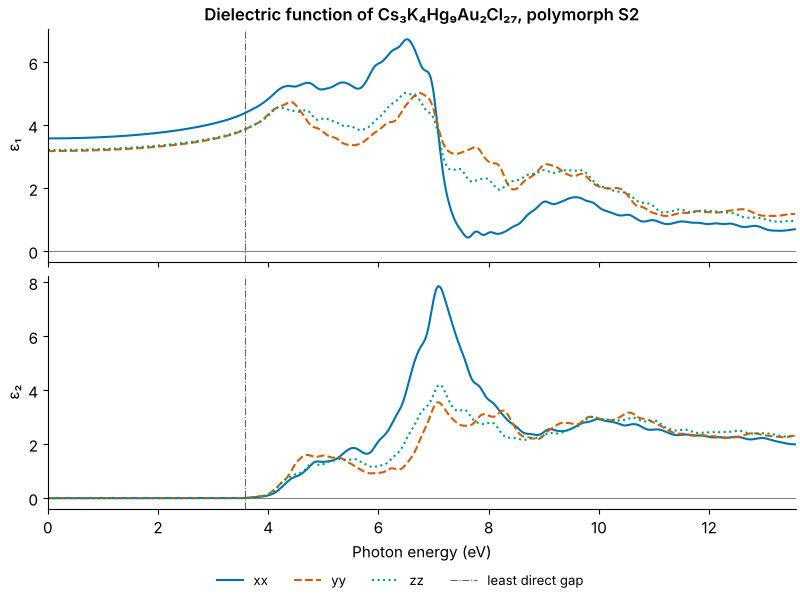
The real (top) and imaginary (bottom) diagonal parts of the dielectric tensor from independent transitions in r²SCAN+rVV10, moved up by 0.88 eV to HSE06's gap, smoothed by 0.05 eV.

The table gives the tensor that results, in the axes above, each value as a mean over 0.02 eV. The complex index is n + ik = √ε, the absorption coefficient is α = 4πk/λ, and the reflectance face on is |(√ε − 1)/(√ε + 1)|². In the table n, k and α are those of the mean of the tensor's diagonal, and R is the mean over its three principal polarisations.

| Energy (eV) | ε₁ xx | ε₁ yy | ε₁ zz | ε₁ xy | ε₁ xz | ε₁ yz | ε₂ xx | ε₂ yy | ε₂ zz | ε₂ xy | ε₂ xz | ε₂ yz | n | k | α (1/µm) | R (%) |
| --- | --- | --- | --- | --- | --- | --- | --- | --- | --- | --- | --- | --- | --- | --- | --- | --- |
| 0.0 | 3.59 | 3.18 | 3.22 | 0.01 | 0.21 | 0.06 | 0.00 | 0.00 | 0.00 | 0.00 | 0.00 | 0.00 | 1.825 | 0.000 | 0.00 | 8.5 |
| 0.5 | 3.60 | 3.19 | 3.22 | 0.01 | 0.21 | 0.06 | 0.00 | 0.00 | 0.00 | 0.00 | 0.00 | 0.00 | 1.827 | 0.000 | 0.00 | 8.5 |
| 1.0 | 3.63 | 3.22 | 3.25 | 0.01 | 0.21 | 0.06 | 0.00 | 0.00 | 0.00 | 0.00 | 0.00 | 0.00 | 1.834 | 0.000 | 0.00 | 8.6 |
| 1.5 | 3.68 | 3.26 | 3.29 | 0.01 | 0.22 | 0.06 | 0.00 | 0.00 | 0.00 | 0.00 | 0.00 | 0.00 | 1.847 | 0.000 | 0.00 | 8.8 |
| 2.0 | 3.76 | 3.32 | 3.36 | 0.01 | 0.22 | 0.07 | 0.00 | 0.00 | 0.00 | 0.00 | 0.00 | 0.00 | 1.866 | 0.000 | 0.00 | 9.1 |
| 2.5 | 3.88 | 3.42 | 3.45 | 0.01 | 0.23 | 0.08 | 0.00 | 0.00 | 0.00 | 0.00 | 0.00 | 0.00 | 1.893 | 0.000 | 0.00 | 9.5 |
| 2.6 | 3.91 | 3.44 | 3.48 | 0.01 | 0.24 | 0.08 | 0.00 | 0.00 | 0.00 | 0.00 | 0.00 | 0.00 | 1.900 | 0.000 | 0.00 | 9.6 |
| 2.7 | 3.94 | 3.47 | 3.50 | 0.01 | 0.24 | 0.08 | 0.00 | 0.00 | 0.00 | 0.00 | 0.00 | 0.00 | 1.907 | 0.000 | 0.00 | 9.7 |
| 2.8 | 3.98 | 3.50 | 3.53 | 0.01 | 0.24 | 0.08 | 0.00 | 0.00 | 0.00 | 0.00 | 0.00 | 0.00 | 1.915 | 0.000 | 0.00 | 9.8 |
| 2.9 | 4.02 | 3.53 | 3.56 | 0.01 | 0.24 | 0.08 | 0.00 | 0.00 | 0.00 | 0.00 | 0.00 | 0.00 | 1.924 | 0.000 | 0.00 | 10.0 |
| 3.0 | 4.06 | 3.56 | 3.59 | 0.01 | 0.24 | 0.08 | 0.00 | 0.00 | 0.00 | 0.00 | 0.00 | 0.00 | 1.933 | 0.000 | 0.00 | 10.1 |
| 3.1 | 4.10 | 3.60 | 3.63 | 0.01 | 0.25 | 0.09 | 0.00 | 0.00 | 0.00 | 0.00 | 0.00 | 0.00 | 1.943 | 0.000 | 0.00 | 10.3 |
| 3.2 | 4.15 | 3.64 | 3.67 | 0.01 | 0.25 | 0.09 | 0.00 | 0.00 | 0.00 | 0.00 | 0.00 | 0.00 | 1.955 | 0.000 | 0.00 | 10.4 |
| 3.3 | 4.20 | 3.69 | 3.71 | 0.01 | 0.25 | 0.09 | 0.00 | 0.00 | 0.00 | 0.00 | 0.00 | 0.00 | 1.967 | 0.000 | 0.00 | 10.6 |
| 3.4 | 4.26 | 3.74 | 3.76 | 0.01 | 0.25 | 0.10 | 0.00 | 0.00 | 0.00 | 0.00 | 0.00 | 0.00 | 1.981 | 0.000 | 0.00 | 10.8 |
| 3.5 | 4.33 | 3.81 | 3.82 | 0.01 | 0.25 | 0.10 | 0.00 | 0.00 | 0.00 | 0.00 | 0.00 | 0.00 | 1.997 | 0.000 | 0.00 | 11.0 |
| 3.6 | 4.41 | 3.89 | 3.90 | 0.02 | 0.24 | 0.10 | 0.00 | 0.00 | 0.01 | 0.00 | 0.00 | 0.00 | 2.016 | 0.001 | 0.04 | 11.3 |
| 3.7 | 4.50 | 3.98 | 3.98 | 0.02 | 0.24 | 0.11 | 0.02 | 0.03 | 0.02 | 0.02 | -0.01 | -0.01 | 2.038 | 0.006 | 0.23 | 11.7 |
| 3.8 | 4.59 | 4.06 | 4.06 | 0.00 | 0.24 | 0.13 | 0.04 | 0.06 | 0.05 | 0.03 | -0.02 | -0.02 | 2.059 | 0.012 | 0.45 | 12.0 |
| 3.9 | 4.70 | 4.18 | 4.17 | -0.02 | 0.24 | 0.15 | 0.06 | 0.07 | 0.07 | 0.02 | -0.01 | -0.01 | 2.086 | 0.016 | 0.63 | 12.4 |
| 4.0 | 4.84 | 4.35 | 4.30 | -0.01 | 0.20 | 0.17 | 0.10 | 0.13 | 0.11 | 0.00 | -0.01 | 0.00 | 2.120 | 0.027 | 1.10 | 12.9 |
| 4.1 | 5.00 | 4.51 | 4.49 | -0.01 | 0.15 | 0.20 | 0.17 | 0.29 | 0.22 | -0.01 | -0.05 | 0.05 | 2.161 | 0.052 | 2.16 | 13.5 |
| 4.2 | 5.16 | 4.61 | 4.60 | 0.04 | 0.12 | 0.13 | 0.32 | 0.50 | 0.49 | -0.03 | -0.15 | 0.10 | 2.191 | 0.099 | 4.24 | 14.0 |
| 4.3 | 5.24 | 4.65 | 4.52 | 0.05 | 0.17 | 0.08 | 0.52 | 0.67 | 0.69 | 0.06 | -0.26 | 0.01 | 2.196 | 0.142 | 6.20 | 14.2 |
| 4.4 | 5.26 | 4.78 | 4.49 | -0.03 | 0.28 | 0.19 | 0.71 | 0.93 | 0.80 | 0.07 | -0.35 | -0.05 | 2.209 | 0.184 | 8.18 | 14.5 |
| 4.5 | 5.22 | 4.65 | 4.43 | -0.05 | 0.42 | 0.27 | 0.80 | 1.32 | 0.90 | 0.06 | -0.32 | 0.02 | 2.195 | 0.229 | 10.45 | 14.5 |
| 4.6 | 5.30 | 4.43 | 4.44 | -0.13 | 0.44 | 0.29 | 0.89 | 1.51 | 0.93 | 0.03 | -0.31 | 0.12 | 2.188 | 0.254 | 11.82 | 14.5 |
| 4.7 | 5.36 | 4.16 | 4.52 | -0.11 | 0.50 | 0.24 | 1.06 | 1.63 | 1.11 | -0.08 | -0.35 | 0.20 | 2.183 | 0.291 | 13.85 | 14.6 |
| 4.8 | 5.33 | 3.94 | 4.30 | -0.06 | 0.62 | 0.18 | 1.29 | 1.54 | 1.36 | -0.11 | -0.39 | 0.23 | 2.152 | 0.325 | 15.83 | 14.4 |
| 4.9 | 5.15 | 3.92 | 4.14 | 0.01 | 0.78 | 0.12 | 1.38 | 1.52 | 1.22 | -0.12 | -0.35 | 0.21 | 2.123 | 0.324 | 16.07 | 13.9 |
| 5.0 | 5.15 | 3.79 | 4.24 | 0.03 | 0.87 | 0.10 | 1.33 | 1.60 | 1.24 | -0.07 | -0.24 | 0.22 | 2.121 | 0.328 | 16.60 | 13.9 |
| 5.1 | 5.18 | 3.65 | 4.19 | 0.03 | 0.95 | 0.07 | 1.38 | 1.53 | 1.37 | -0.07 | -0.18 | 0.17 | 2.110 | 0.338 | 17.47 | 13.8 |
| 5.2 | 5.26 | 3.63 | 4.12 | 0.02 | 1.03 | 0.15 | 1.40 | 1.49 | 1.40 | -0.06 | -0.04 | 0.19 | 2.110 | 0.339 | 17.85 | 13.7 |
| 5.3 | 5.36 | 3.51 | 4.05 | 0.06 | 1.03 | 0.06 | 1.54 | 1.53 | 1.47 | -0.07 | 0.08 | 0.31 | 2.106 | 0.359 | 19.29 | 13.7 |
| 5.4 | 5.37 | 3.39 | 3.95 | 0.06 | 0.99 | -0.07 | 1.73 | 1.38 | 1.41 | 0.00 | 0.17 | 0.23 | 2.090 | 0.360 | 19.73 | 13.4 |
| 5.5 | 5.28 | 3.38 | 4.00 | -0.03 | 0.97 | -0.06 | 1.86 | 1.28 | 1.43 | 0.00 | 0.18 | 0.12 | 2.086 | 0.366 | 20.39 | 13.4 |
| 5.6 | 5.16 | 3.37 | 3.87 | -0.04 | 0.99 | 0.00 | 1.86 | 1.14 | 1.45 | -0.10 | 0.22 | 0.08 | 2.064 | 0.360 | 20.42 | 13.0 |
| 5.7 | 5.19 | 3.44 | 3.85 | 0.03 | 1.02 | 0.06 | 1.70 | 1.03 | 1.32 | -0.13 | 0.22 | 0.09 | 2.066 | 0.326 | 18.84 | 12.8 |
| 5.8 | 5.46 | 3.57 | 3.91 | 0.06 | 1.12 | 0.06 | 1.62 | 0.92 | 1.22 | -0.11 | 0.25 | 0.15 | 2.098 | 0.299 | 17.59 | 13.0 |
| 5.9 | 5.83 | 3.73 | 4.08 | 0.05 | 1.25 | 0.02 | 1.78 | 0.92 | 1.13 | -0.13 | 0.36 | 0.15 | 2.153 | 0.296 | 17.71 | 13.7 |
| 6.0 | 5.97 | 3.84 | 4.25 | 0.11 | 1.28 | 0.02 | 2.14 | 0.94 | 1.21 | -0.20 | 0.58 | 0.13 | 2.189 | 0.327 | 19.87 | 14.3 |
| 6.1 | 6.07 | 4.00 | 4.40 | 0.25 | 1.21 | 0.02 | 2.30 | 0.95 | 1.21 | -0.21 | 0.64 | 0.14 | 2.221 | 0.335 | 20.68 | 14.9 |
| 6.2 | 6.30 | 4.12 | 4.64 | 0.35 | 1.37 | -0.04 | 2.57 | 1.10 | 1.38 | -0.07 | 0.71 | 0.11 | 2.270 | 0.371 | 23.29 | 15.7 |
| 6.3 | 6.44 | 4.11 | 4.74 | 0.32 | 1.43 | 0.03 | 3.01 | 1.09 | 1.59 | 0.07 | 1.07 | -0.01 | 2.295 | 0.413 | 26.37 | 16.1 |
| 6.4 | 6.51 | 4.37 | 4.91 | 0.20 | 1.22 | 0.20 | 3.30 | 1.04 | 1.75 | 0.12 | 1.25 | 0.02 | 2.335 | 0.435 | 28.21 | 17.0 |
| 6.5 | 6.79 | 4.66 | 5.08 | 0.20 | 1.24 | 0.25 | 3.90 | 1.25 | 2.18 | 0.01 | 1.31 | 0.20 | 2.402 | 0.509 | 33.51 | 18.3 |
| 6.6 | 6.63 | 4.83 | 4.96 | 0.35 | 1.23 | 0.19 | 4.72 | 1.50 | 2.53 | 0.10 | 1.69 | 0.31 | 2.416 | 0.603 | 40.36 | 19.1 |
| 6.7 | 6.24 | 5.06 | 4.95 | 0.22 | 0.87 | 0.13 | 5.36 | 1.88 | 2.89 | 0.26 | 1.92 | 0.44 | 2.429 | 0.695 | 47.21 | 20.2 |
| 6.8 | 5.74 | 5.00 | 4.64 | 0.20 | 0.69 | -0.11 | 5.70 | 2.40 | 3.29 | 0.08 | 1.91 | 0.50 | 2.398 | 0.792 | 54.59 | 20.9 |
| 6.9 | 5.77 | 4.92 | 4.41 | 0.47 | 0.62 | -0.30 | 6.15 | 2.80 | 3.41 | 0.24 | 2.15 | 0.35 | 2.402 | 0.857 | 59.97 | 21.4 |
| 7.0 | 5.20 | 4.57 | 4.32 | 0.33 | 0.24 | -0.33 | 7.45 | 3.43 | 3.83 | 0.61 | 2.49 | 0.12 | 2.396 | 1.023 | 72.59 | 23.1 |
| 7.1 | 3.45 | 3.80 | 3.59 | -0.02 | -0.48 | -0.18 | 8.01 | 3.61 | 4.31 | 0.72 | 2.48 | 0.01 | 2.240 | 1.185 | 85.26 | 24.0 |
| 7.2 | 2.10 | 3.30 | 2.78 | -0.37 | -0.76 | -0.12 | 7.43 | 3.31 | 3.99 | 0.52 | 1.98 | 0.06 | 2.043 | 1.203 | 87.77 | 23.2 |
| 7.3 | 1.37 | 3.13 | 2.58 | -0.36 | -0.80 | -0.14 | 6.72 | 3.02 | 3.49 | 0.20 | 1.91 | 0.01 | 1.919 | 1.150 | 85.10 | 21.9 |
| 7.4 | 0.90 | 3.08 | 2.59 | -0.21 | -1.13 | -0.03 | 6.07 | 2.83 | 3.23 | 0.11 | 1.77 | -0.07 | 1.842 | 1.097 | 82.28 | 21.3 |
| 7.5 | 0.66 | 3.13 | 2.65 | -0.13 | -1.28 | 0.14 | 5.50 | 2.69 | 3.26 | 0.16 | 1.44 | 0.03 | 1.807 | 1.056 | 80.28 | 21.1 |
| 7.6 | 0.39 | 3.20 | 2.32 | -0.20 | -1.32 | 0.11 | 4.95 | 2.68 | 3.28 | 0.22 | 1.20 | 0.22 | 1.748 | 1.041 | 80.18 | 21.0 |
| 7.7 | 0.53 | 3.28 | 2.19 | -0.28 | -1.32 | -0.02 | 4.31 | 2.70 | 2.93 | 0.11 | 1.01 | 0.29 | 1.713 | 0.968 | 75.51 | 19.9 |
| 7.8 | 0.66 | 3.33 | 2.28 | -0.22 | -1.41 | -0.16 | 4.24 | 2.96 | 2.79 | 0.06 | 0.88 | 0.25 | 1.735 | 0.959 | 75.80 | 20.1 |
| 7.9 | 0.46 | 3.03 | 2.31 | -0.20 | -1.53 | -0.19 | 3.93 | 3.15 | 2.73 | 0.03 | 0.52 | 0.15 | 1.693 | 0.965 | 77.25 | 20.4 |
| 8.0 | 0.63 | 2.83 | 2.32 | -0.13 | -1.27 | -0.19 | 3.61 | 3.06 | 2.80 | 0.03 | 0.16 | 0.10 | 1.677 | 0.942 | 76.39 | 19.3 |
| 8.1 | 0.56 | 2.80 | 2.07 | -0.16 | -1.07 | -0.18 | 3.52 | 2.98 | 2.80 | 0.12 | 0.12 | 0.01 | 1.643 | 0.944 | 77.46 | 18.8 |
| 8.2 | 0.55 | 2.75 | 1.92 | -0.28 | -0.92 | -0.08 | 3.22 | 3.20 | 2.49 | 0.06 | 0.00 | -0.01 | 1.610 | 0.922 | 76.67 | 18.0 |
| 8.3 | 0.62 | 2.28 | 2.08 | -0.29 | -0.68 | -0.08 | 2.98 | 3.28 | 2.25 | 0.01 | 0.00 | 0.03 | 1.572 | 0.902 | 75.85 | 16.8 |
| 8.4 | 0.74 | 1.97 | 2.22 | -0.31 | -0.58 | -0.06 | 2.78 | 2.90 | 2.24 | -0.19 | 0.14 | -0.01 | 1.541 | 0.856 | 72.88 | 15.6 |
| 8.5 | 0.82 | 1.96 | 2.25 | -0.07 | -0.62 | 0.01 | 2.67 | 2.53 | 2.23 | -0.23 | 0.23 | 0.01 | 1.528 | 0.811 | 69.84 | 14.5 |
| 8.6 | 0.93 | 2.15 | 2.30 | -0.02 | -0.69 | 0.02 | 2.44 | 2.28 | 2.15 | -0.11 | 0.20 | 0.06 | 1.535 | 0.747 | 65.13 | 13.5 |
| 8.7 | 1.16 | 2.31 | 2.44 | -0.02 | -0.66 | 0.03 | 2.38 | 2.27 | 2.17 | -0.07 | 0.11 | 0.09 | 1.578 | 0.721 | 63.54 | 13.0 |
| 8.8 | 1.27 | 2.39 | 2.45 | -0.04 | -0.58 | 0.03 | 2.37 | 2.22 | 2.24 | -0.06 | 0.09 | 0.15 | 1.595 | 0.713 | 63.59 | 12.8 |
| 8.9 | 1.42 | 2.56 | 2.50 | -0.02 | -0.55 | -0.05 | 2.32 | 2.16 | 2.21 | -0.07 | 0.14 | 0.17 | 1.623 | 0.688 | 62.03 | 12.5 |
| 9.0 | 1.61 | 2.78 | 2.60 | 0.01 | -0.59 | -0.04 | 2.44 | 2.32 | 2.32 | -0.03 | 0.16 | 0.12 | 1.680 | 0.702 | 64.05 | 13.2 |
| 9.1 | 1.54 | 2.75 | 2.52 | -0.02 | -0.66 | -0.01 | 2.59 | 2.55 | 2.44 | -0.01 | 0.13 | 0.20 | 1.683 | 0.750 | 69.18 | 14.0 |
| 9.2 | 1.48 | 2.72 | 2.48 | -0.01 | -0.67 | -0.11 | 2.51 | 2.65 | 2.39 | -0.01 | -0.01 | 0.25 | 1.671 | 0.753 | 70.19 | 14.0 |
| 9.3 | 1.56 | 2.59 | 2.54 | -0.01 | -0.57 | -0.21 | 2.48 | 2.80 | 2.41 | -0.02 | -0.10 | 0.18 | 1.678 | 0.764 | 72.01 | 14.0 |
| 9.4 | 1.63 | 2.46 | 2.58 | 0.06 | -0.48 | -0.17 | 2.49 | 2.79 | 2.49 | -0.01 | -0.13 | 0.09 | 1.679 | 0.771 | 73.42 | 13.9 |
| 9.5 | 1.71 | 2.39 | 2.56 | 0.05 | -0.35 | -0.13 | 2.58 | 2.78 | 2.59 | 0.12 | -0.11 | 0.13 | 1.685 | 0.786 | 75.70 | 14.1 |
| 9.6 | 1.72 | 2.39 | 2.56 | -0.05 | -0.29 | -0.17 | 2.67 | 2.70 | 2.63 | 0.14 | -0.01 | 0.16 | 1.688 | 0.791 | 76.92 | 14.2 |
| 9.7 | 1.67 | 2.50 | 2.59 | -0.09 | -0.33 | -0.25 | 2.81 | 2.85 | 2.79 | 0.14 | 0.05 | 0.14 | 1.711 | 0.823 | 80.87 | 15.1 |
| 9.8 | 1.58 | 2.33 | 2.44 | -0.18 | -0.33 | -0.27 | 2.81 | 3.03 | 2.99 | 0.13 | 0.04 | 0.04 | 1.694 | 0.868 | 86.23 | 15.7 |
| 9.9 | 1.56 | 2.14 | 2.21 | -0.21 | -0.33 | -0.21 | 2.89 | 3.01 | 3.02 | 0.06 | 0.11 | -0.01 | 1.664 | 0.894 | 89.70 | 16.0 |
| 10.0 | 1.39 | 2.05 | 2.08 | -0.22 | -0.42 | -0.16 | 2.95 | 2.94 | 2.95 | 0.01 | 0.12 | 0.01 | 1.631 | 0.904 | 91.63 | 16.1 |
| 10.1 | 1.29 | 2.01 | 2.03 | -0.23 | -0.46 | -0.20 | 2.86 | 2.91 | 2.90 | -0.04 | 0.05 | 0.07 | 1.608 | 0.899 | 92.06 | 16.0 |
| 10.2 | 1.25 | 1.99 | 1.98 | -0.21 | -0.44 | -0.26 | 2.84 | 2.88 | 2.93 | -0.09 | 0.01 | 0.01 | 1.597 | 0.902 | 93.30 | 16.0 |
| 10.3 | 1.18 | 2.02 | 1.90 | -0.16 | -0.42 | -0.26 | 2.80 | 2.91 | 2.88 | -0.12 | -0.02 | -0.03 | 1.586 | 0.904 | 94.34 | 15.9 |
| 10.4 | 1.12 | 1.99 | 1.88 | -0.13 | -0.39 | -0.28 | 2.72 | 3.03 | 2.88 | -0.13 | -0.03 | -0.11 | 1.579 | 0.911 | 96.00 | 16.0 |
| 10.5 | 1.17 | 1.85 | 1.86 | -0.09 | -0.38 | -0.21 | 2.68 | 3.17 | 2.91 | -0.14 | -0.02 | -0.20 | 1.576 | 0.926 | 98.57 | 16.1 |
| 10.6 | 1.13 | 1.58 | 1.75 | -0.06 | -0.41 | -0.13 | 2.76 | 3.17 | 3.01 | -0.08 | -0.03 | -0.22 | 1.551 | 0.960 | 103.15 | 16.7 |
| 10.7 | 1.01 | 1.42 | 1.57 | -0.11 | -0.41 | -0.05 | 2.73 | 3.00 | 2.93 | -0.07 | -0.09 | -0.20 | 1.502 | 0.961 | 104.26 | 16.7 |
| 10.8 | 0.93 | 1.42 | 1.54 | -0.11 | -0.35 | 0.00 | 2.62 | 2.94 | 2.85 | -0.10 | -0.10 | -0.18 | 1.481 | 0.947 | 103.68 | 16.3 |
| 10.9 | 0.97 | 1.29 | 1.52 | -0.10 | -0.36 | 0.04 | 2.52 | 2.91 | 2.83 | -0.09 | -0.09 | -0.14 | 1.464 | 0.940 | 103.88 | 16.1 |
| 11.0 | 1.00 | 1.21 | 1.44 | -0.13 | -0.33 | 0.06 | 2.55 | 2.79 | 2.90 | -0.08 | -0.14 | -0.11 | 1.452 | 0.946 | 105.42 | 16.1 |
| 11.1 | 0.92 | 1.16 | 1.24 | -0.18 | -0.29 | 0.12 | 2.55 | 2.71 | 2.80 | -0.14 | -0.14 | -0.06 | 1.417 | 0.948 | 106.66 | 16.1 |
| 11.2 | 0.86 | 1.11 | 1.23 | -0.15 | -0.26 | 0.09 | 2.48 | 2.59 | 2.62 | -0.22 | -0.15 | 0.05 | 1.386 | 0.924 | 104.86 | 15.5 |
| 11.3 | 0.87 | 1.13 | 1.26 | -0.09 | -0.22 | 0.02 | 2.38 | 2.47 | 2.55 | -0.26 | -0.12 | 0.06 | 1.375 | 0.897 | 102.70 | 14.8 |
| 11.4 | 0.92 | 1.19 | 1.31 | -0.03 | -0.22 | 0.01 | 2.33 | 2.39 | 2.49 | -0.27 | -0.11 | 0.05 | 1.378 | 0.872 | 100.79 | 14.1 |
| 11.5 | 0.95 | 1.23 | 1.34 | 0.01 | -0.20 | -0.01 | 2.34 | 2.39 | 2.54 | -0.25 | -0.09 | 0.08 | 1.391 | 0.871 | 101.53 | 14.1 |
| 11.6 | 0.93 | 1.20 | 1.25 | 0.05 | -0.20 | -0.07 | 2.36 | 2.37 | 2.55 | -0.24 | -0.08 | 0.07 | 1.379 | 0.879 | 103.35 | 14.3 |
| 11.7 | 0.90 | 1.25 | 1.23 | 0.07 | -0.19 | -0.06 | 2.33 | 2.30 | 2.45 | -0.20 | -0.08 | 0.03 | 1.368 | 0.863 | 102.31 | 13.9 |
| 11.8 | 0.91 | 1.28 | 1.28 | 0.07 | -0.17 | -0.05 | 2.32 | 2.34 | 2.41 | -0.20 | -0.05 | 0.02 | 1.375 | 0.857 | 102.48 | 13.8 |
| 11.9 | 0.87 | 1.24 | 1.30 | 0.10 | -0.20 | -0.04 | 2.32 | 2.34 | 2.43 | -0.18 | -0.01 | 0.05 | 1.372 | 0.862 | 103.95 | 14.0 |
| 12.0 | 0.86 | 1.25 | 1.28 | 0.10 | -0.24 | -0.08 | 2.26 | 2.30 | 2.44 | -0.15 | -0.02 | 0.06 | 1.364 | 0.856 | 104.07 | 13.9 |
| 12.1 | 0.90 | 1.23 | 1.26 | 0.11 | -0.26 | -0.09 | 2.25 | 2.30 | 2.45 | -0.16 | -0.06 | 0.04 | 1.365 | 0.855 | 104.87 | 13.8 |
| 12.2 | 0.87 | 1.23 | 1.26 | 0.12 | -0.25 | -0.10 | 2.27 | 2.25 | 2.45 | -0.13 | -0.10 | 0.03 | 1.359 | 0.854 | 105.54 | 13.8 |
| 12.3 | 0.86 | 1.28 | 1.23 | 0.11 | -0.19 | -0.08 | 2.23 | 2.23 | 2.45 | -0.13 | -0.11 | 0.00 | 1.358 | 0.849 | 105.78 | 13.6 |
| 12.4 | 0.89 | 1.29 | 1.22 | 0.12 | -0.16 | -0.07 | 2.26 | 2.25 | 2.46 | -0.13 | -0.05 | 0.03 | 1.364 | 0.852 | 107.04 | 13.7 |
| 12.5 | 0.83 | 1.32 | 1.18 | 0.13 | -0.22 | -0.08 | 2.28 | 2.26 | 2.50 | -0.14 | -0.01 | 0.04 | 1.361 | 0.863 | 109.30 | 14.0 |
| 12.6 | 0.77 | 1.34 | 1.09 | 0.17 | -0.26 | -0.10 | 2.24 | 2.31 | 2.49 | -0.12 | -0.06 | 0.06 | 1.350 | 0.869 | 111.04 | 14.3 |
| 12.7 | 0.77 | 1.31 | 1.06 | 0.17 | -0.25 | -0.16 | 2.17 | 2.39 | 2.41 | -0.08 | -0.09 | 0.05 | 1.341 | 0.866 | 111.47 | 14.2 |
| 12.8 | 0.81 | 1.22 | 1.07 | 0.17 | -0.24 | -0.16 | 2.18 | 2.42 | 2.40 | -0.09 | -0.13 | -0.01 | 1.340 | 0.871 | 112.97 | 14.3 |
| 12.9 | 0.80 | 1.15 | 1.07 | 0.21 | -0.19 | -0.14 | 2.22 | 2.38 | 2.40 | -0.07 | -0.13 | -0.03 | 1.331 | 0.877 | 114.65 | 14.4 |
| 13.0 | 0.71 | 1.12 | 1.02 | 0.21 | -0.18 | -0.13 | 2.23 | 2.33 | 2.42 | 0.00 | -0.11 | -0.02 | 1.317 | 0.884 | 116.47 | 14.6 |
| 13.1 | 0.66 | 1.12 | 0.97 | 0.15 | -0.19 | -0.15 | 2.17 | 2.30 | 2.39 | 0.01 | -0.11 | -0.03 | 1.301 | 0.879 | 116.69 | 14.5 |
| 13.2 | 0.65 | 1.12 | 0.94 | 0.16 | -0.18 | -0.15 | 2.12 | 2.28 | 2.36 | -0.02 | -0.11 | -0.06 | 1.291 | 0.872 | 116.73 | 14.3 |
| 13.3 | 0.65 | 1.13 | 0.93 | 0.19 | -0.19 | -0.14 | 2.07 | 2.26 | 2.30 | 0.01 | -0.11 | -0.07 | 1.283 | 0.862 | 116.17 | 14.1 |
| 13.4 | 0.66 | 1.17 | 0.96 | 0.18 | -0.20 | -0.15 | 2.03 | 2.26 | 2.28 | 0.03 | -0.14 | -0.08 | 1.286 | 0.851 | 115.61 | 13.9 |
| 13.5 | 0.69 | 1.19 | 0.96 | 0.16 | -0.17 | -0.13 | 1.99 | 2.31 | 2.30 | 0.06 | -0.16 | -0.12 | 1.292 | 0.851 | 116.38 | 13.8 |
| 14.0 | 0.77 | 1.14 | 0.88 | 0.16 | -0.15 | -0.12 | 2.01 | 2.48 | 2.33 | 0.16 | -0.17 | -0.15 | 1.302 | 0.873 | 123.91 | 14.2 |
| 14.5 | 0.74 | 0.67 | 0.81 | -0.02 | -0.03 | 0.06 | 2.04 | 2.53 | 2.38 | 0.20 | -0.12 | -0.20 | 1.259 | 0.921 | 135.37 | 15.3 |
| 15.0 | 0.56 | 0.45 | 0.55 | -0.08 | -0.07 | 0.14 | 2.13 | 2.41 | 2.40 | 0.06 | -0.09 | -0.06 | 1.202 | 0.963 | 146.36 | 16.8 |
| 15.5 | 0.37 | 0.19 | 0.32 | -0.08 | -0.05 | 0.13 | 2.13 | 2.31 | 2.23 | 0.01 | -0.11 | 0.02 | 1.126 | 0.987 | 155.05 | 18.1 |
| 16.0 | 0.13 | -0.07 | 0.04 | -0.07 | -0.04 | 0.03 | 2.07 | 2.00 | 2.17 | -0.01 | -0.12 | 0.10 | 1.028 | 1.012 | 164.07 | 20.0 |
| 16.5 | -0.18 | -0.13 | -0.15 | 0.02 | 0.00 | 0.02 | 1.73 | 1.73 | 1.75 | -0.02 | -0.02 | 0.02 | 0.892 | 0.974 | 162.86 | 21.2 |
| 17.0 | -0.09 | -0.08 | -0.07 | 0.00 | -0.03 | 0.00 | 1.45 | 1.50 | 1.46 | -0.01 | -0.03 | 0.03 | 0.834 | 0.880 | 151.71 | 19.4 |
| 17.5 | -0.03 | -0.01 | 0.01 | -0.01 | -0.02 | -0.01 | 1.32 | 1.39 | 1.32 | -0.01 | -0.05 | 0.03 | 0.815 | 0.823 | 145.90 | 17.9 |
| 18.0 | 0.00 | 0.01 | 0.02 | 0.02 | -0.01 | -0.04 | 1.23 | 1.26 | 1.24 | 0.01 | -0.05 | 0.00 | 0.790 | 0.784 | 143.11 | 17.3 |
| 18.5 | 0.05 | 0.06 | 0.06 | 0.03 | -0.02 | -0.01 | 1.15 | 1.17 | 1.14 | 0.01 | -0.01 | 0.00 | 0.778 | 0.741 | 138.89 | 16.1 |
| 19.0 | 0.00 | 0.08 | 0.08 | 0.02 | -0.02 | -0.02 | 1.03 | 1.06 | 1.04 | 0.02 | -0.03 | -0.02 | 0.740 | 0.703 | 135.42 | 16.0 |
| 19.5 | 0.04 | 0.12 | 0.12 | 0.00 | -0.04 | -0.03 | 0.94 | 0.98 | 0.95 | 0.02 | -0.03 | -0.02 | 0.725 | 0.659 | 130.24 | 15.0 |
| 20.0 | 0.11 | 0.18 | 0.18 | -0.01 | -0.02 | -0.03 | 0.86 | 0.93 | 0.90 | 0.04 | -0.03 | -0.03 | 0.730 | 0.614 | 124.41 | 13.4 |
| 20.5 | 0.15 | 0.20 | 0.22 | -0.03 | -0.03 | 0.00 | 0.81 | 0.89 | 0.87 | 0.03 | -0.01 | -0.04 | 0.731 | 0.588 | 122.13 | 12.5 |
| 21.0 | 0.21 | 0.24 | 0.27 | -0.03 | -0.04 | 0.02 | 0.78 | 0.83 | 0.83 | 0.02 | -0.04 | -0.03 | 0.739 | 0.553 | 117.61 | 11.3 |
| 21.5 | 0.25 | 0.26 | 0.35 | -0.05 | -0.03 | 0.03 | 0.77 | 0.82 | 0.85 | 0.00 | -0.04 | 0.00 | 0.760 | 0.537 | 117.04 | 10.3 |
| 22.0 | 0.25 | 0.30 | 0.35 | -0.03 | -0.05 | 0.01 | 0.84 | 0.84 | 0.94 | -0.04 | -0.03 | 0.02 | 0.783 | 0.560 | 124.89 | 10.4 |
| 22.5 | 0.16 | 0.27 | 0.18 | 0.01 | -0.02 | 0.00 | 0.89 | 0.96 | 1.07 | -0.01 | -0.05 | 0.01 | 0.774 | 0.631 | 143.80 | 12.7 |
| 23.0 | -0.01 | 0.05 | -0.02 | 0.00 | -0.02 | -0.03 | 0.75 | 0.86 | 0.85 | -0.01 | -0.05 | 0.00 | 0.643 | 0.636 | 148.31 | 17.3 |
| 23.5 | 0.00 | 0.05 | 0.01 | 0.01 | 0.00 | -0.01 | 0.65 | 0.77 | 0.73 | -0.02 | -0.05 | -0.01 | 0.607 | 0.590 | 140.44 | 17.3 |
| 24.0 | 0.03 | 0.04 | 0.00 | 0.00 | -0.01 | 0.00 | 0.53 | 0.66 | 0.62 | 0.00 | -0.05 | -0.01 | 0.561 | 0.538 | 130.97 | 17.8 |

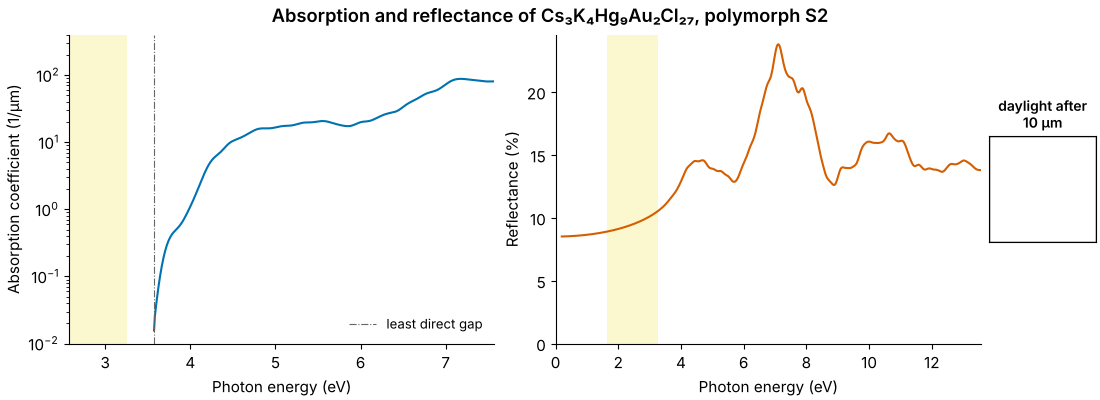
The absorption coefficient of the mean permittivity (left), and the reflectance face on as a mean over polarisations, smoothed by 0.05 eV (middle), moved up by 0.88 eV to HSE06's gap. Yellow marks the visible range. The square is the colour of daylight after 10 µm of the crystal, with no loss to reflection.

Daylight that has passed 10 µm of the crystal has the CIELAB coordinates L* 100, a* 0, b* 0, which is colourless. With no shift it has L* 100, a* -15, b* 31, which is yellow-green. Daylight and the eye are the CIE's standards, D65 and the observer of 1931. Excitons, which are left out, absorb below the gap, and so could colour it.

These are the most prominent peaks of the mean ε₂ between bands below 14 eV, after smoothing by 0.1 eV. The shares are those of the transitions within 0.25 eV of each, by the shells on which they start and end.

| Energy (eV) | ε₂ | Largest shares |
| --- | --- | --- |
| 7.10 | 4.99 | Cl p → Cl p 18%, Cl p → Hg s 18% and Cl p → Hg p 10% |
| 9.92 | 2.95 | Cl p → Hg p 19%, Cl p → Cs d 13% and Cl p → Cl p 9% |

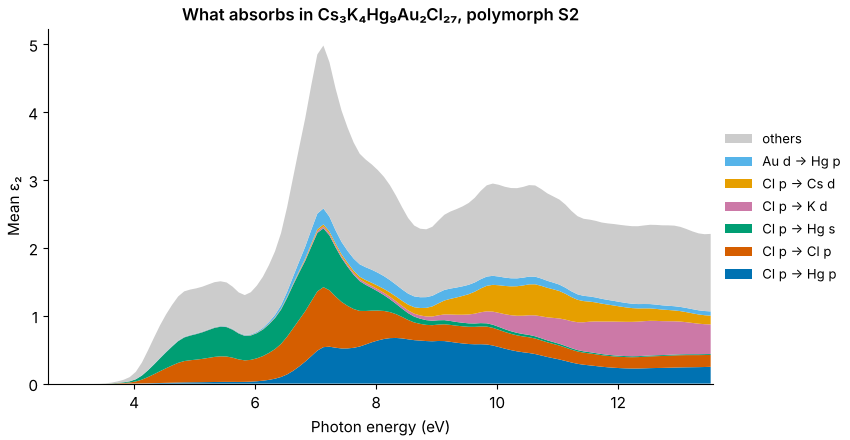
The mean ε₂, moved up by 0.88 eV to HSE06's gap, smoothed by 0.1 eV and split by the shells on which its transitions start and end. The shares are those at the coarser mesh's points, by the states' weights in the atoms' spheres.

#### Energy loss and films

A fast electron loses energy in proportion to −Im(1/ε), which peaks at a plasmon, where ε₁ passes through zero. A peak at which ε₁ stays far from zero comes from transitions between bands, and the main plasmon can lie above the range shown. Local fields, which are left out, move such peaks, and transitions above 30 eV count here only by their static part. The curve is highest near the end of its range, and isn't reliable there, since local fields can damp such a rise strongly and the calculated bands are running out.

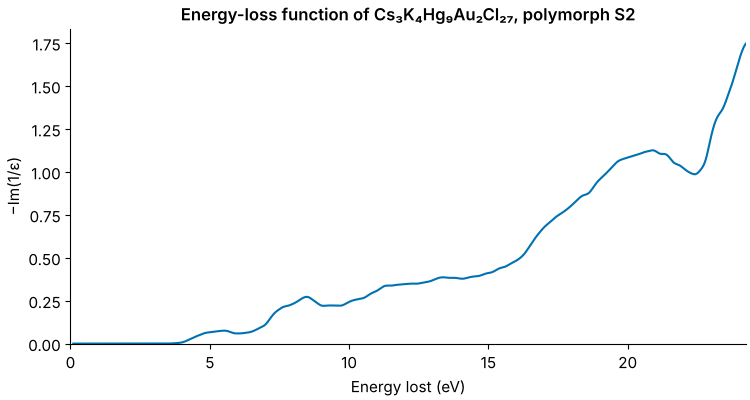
The loss function of the mean permittivity, as fast electrons would see it at small angles, moved up by 0.88 eV to HSE06's gap, smoothed by 0.1 eV.

A free-standing film of thickness d passes the share |(1 − r²) e^(iδ) / (1 − r² e^(2iδ))|² of the light, with r = (√ε − 1)/(√ε + 1) and δ = 2π √ε d/λ. The table gives it in %, for the mean permittivity.

| Wavelength (nm) | 50 nm | 200 nm | 1000 nm |
| --- | --- | --- | --- |
| 193 | 16.2 | 0.2 | 0.0 |
| 248 | 36.8 | 2.7 | 0.0 |
| 355 | 65.0 | 78.3 | 79.0 |
| 405 | 66.5 | 96.6 | 67.7 |
| 486 | 70.7 | 68.9 | 86.6 |
| 589 | 76.0 | 79.9 | 73.7 |
| 656 | 79.0 | 93.1 | 75.8 |
| 1064 | 90.0 | 77.8 | 70.9 |
| 1550 | 94.9 | 71.0 | 74.6 |
| 2500 | 97.9 | 79.5 | 71.3 |

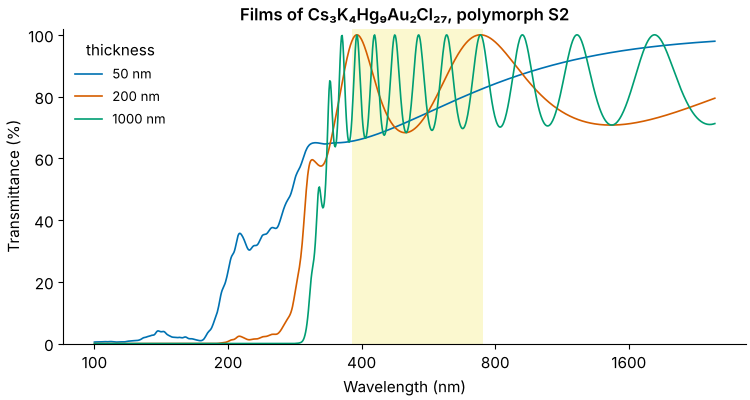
The transmittance of free-standing films of fine grains, with their interference fringes, moved up by 0.88 eV to HSE06's gap. Yellow marks the visible range.

#### Refractive index

Under the gap the principal indices are the roots of the tensor's eigenvalues, and the birefringence is the greatest less the least. The lattice's part, which lowers the index in the infrared, is left out.

| Wavelength (nm) | Least | Middle | Greatest | Mean | Birefringence |
| --- | --- | --- | --- | --- | --- |
| 405 | 1.861 | 1.906 | 2.047 | 1.938 | 0.187 |
| 486 | 1.822 | 1.863 | 2.001 | 1.895 | 0.179 |
| 589 | 1.799 | 1.837 | 1.972 | 1.869 | 0.173 |
| 656 | 1.790 | 1.828 | 1.961 | 1.860 | 0.170 |
| 1064 | 1.770 | 1.805 | 1.934 | 1.836 | 0.164 |
| 1550 | 1.764 | 1.798 | 1.926 | 1.829 | 0.162 |
| 2500 | 1.760 | 1.795 | 1.921 | 1.826 | 0.161 |
| 5000 | 1.759 | 1.793 | 1.919 | 1.824 | 0.161 |

The Abbe number is (n₅₈₉ − 1)/(n₄₈₆ − n₆₅₆) = 0.8694/0.03562 = 24. Infrared phonons and excitons, which are missing, would both lower it.

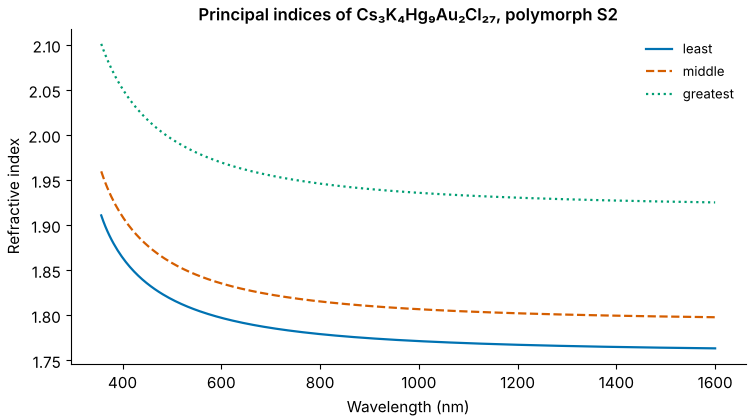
The three principal refractive indices where the crystal doesn't absorb by direct transitions, moved up by 0.88 eV to HSE06's gap. The lattice's part is left out.

Up to 2.68 eV the mean permittivity fits Sellmeier's form n² = 2.0775 + 1.2515 λ²/(λ² − 0.04175), with λ in µm, and misses by 1.2e-04 as a root mean square. From it come the group index, n − λ dn/dλ, and the dispersion of the group velocity, λ³/(2πc²) d²n/dλ². The lattice's part, which turns the dispersion negative in the infrared, is left out.

| Wavelength (nm) | Index | Group index | Dispersion (fs²/mm) |
| --- | --- | --- | --- |
| 486 | 1.897 | 2.069 | 558 |
| 589 | 1.871 | 1.975 | 379 |
| 656 | 1.861 | 1.941 | 315 |
| 1064 | 1.838 | 1.865 | 160 |
| 1550 | 1.831 | 1.843 | 103 |
| 2500 | 1.827 | 1.832 | 62 |

#### Excitons

The gap is indirect, so this is the exciton between the two band edges, and not the one that light makes directly. The band structure's run gave the edges' curvatures along x, y and z, as inverse masses in units of the free electron's: 0.226, 0.315, 0.037 for holes and 2.446, 1.323, 1.281 for electrons. Their means are 0.193 and 1.683, so the reduced mass is μ = 1/(0.193 + 1.683) = 0.533. With the electronic permittivity ε = 3.33, the hydrogen model binds an exciton by 13.606 eV × μ/ε² = 654 meV, at a radius of 0.529 Å × ε/μ = 3.3 Å. That radius is under 8 Å, the least at which the model is trusted here, so the number only says that the exciton is tightly bound.

#### As a solar absorber

A film of thickness d with a mirror behind it absorbs the share 1 − exp(−2αd) of each energy in the standard spectrum AM1.5G (ASTM G173, 1000 W/m²), which gives its short-circuit current J. Its dark current is taken as the emission of a perfect absorber with its gap of 3.5089 eV, without spin–orbit coupling, at 300 K: J₀ = 2πq (kT)³ (x² + 2x + 2) exp(−x)/(h³c²) = 5.78e-53 mA/cm², with q the electron's charge and x the gap over kT. So a weak edge lowers the current, and isn't allowed to raise the open-circuit voltage, V = kT ln(J/J₀ + 1)/q. The efficiency is the greatest power on the diode's curve, J × V × the fill factor, over the sunlight's. All the sunlight above the gap would give 0.4 mA/cm² and 1.2%, which is Shockley and Queisser's limit. Defects, reflection and transport are left out.

| Thickness (nm) | J (mA/cm²) | Share of the light above the gap (%) | V (V) | Fill factor | Efficiency (%) |
| --- | --- | --- | --- | --- | --- |
| 50 | 0.01 | 2 | 2.990 | 0.951 | 0.0 |
| 100 | 0.02 | 5 | 3.008 | 0.951 | 0.1 |
| 200 | 0.04 | 9 | 3.024 | 0.951 | 0.1 |
| 500 | 0.08 | 19 | 3.044 | 0.951 | 0.2 |
| 1000 | 0.13 | 31 | 3.057 | 0.952 | 0.4 |
| 2000 | 0.19 | 45 | 3.067 | 0.952 | 0.6 |
| 5000 | 0.26 | 61 | 3.075 | 0.952 | 0.8 |

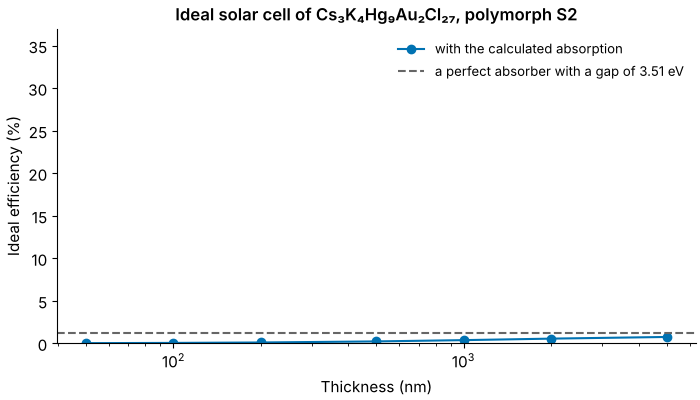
An ideal solar cell's efficiency against the film's thickness, with two passes of the light and a perfect absorber's dark current.

#### Error bars

Each value was found again from the coarser mesh's spectrum, and with the gap raised by its own error bar. Its error bar is the root of the sum of the two changes' squares. That covers the sampling of the Brillouin zone alone. The last column has each value with r²SCAN+rVV10's own gap, and so shows how much it hangs on the functional. Neither covers excitons, local fields or the lattice's motion.

|  | Finer mesh | Coarser mesh | Gap raised by its error bar | ± | With no shift |
| --- | --- | --- | --- | --- | --- |
| Mean electronic permittivity after the shift | 3.329 | 3.326 | 3.327 | 0.004 | 3.588 |
| Least principal permittivity | 3.092 | 3.089 | 3.090 | 0.004 | 3.314 |
| Greatest principal permittivity | 3.682 | 3.677 | 3.679 | 0.005 | 3.995 |
| Mean index at 589 nm | 1.8694 | 1.8683 | 1.8687 | 0.0013 | 1.9670 |
| Birefringence at 589 nm without local fields | 0.1729 | 0.1724 | 0.1727 | 0.0005 | 0.1938 |
| Abbe number | 24.4 | 24.5 | 24.5 | 0.1 | 14.5 |
| Energy at which absorption first reaches 1 per µm (eV) | 3.984 | 3.955 | 3.991 | 0.030 | 3.147 |
| Absorption 0.5 eV above the least direct gap (1/µm) | 1.80 | 1.86 | 1.80 | 0.06 | 1.39 |
| Absorption 1 eV above the least direct gap (1/µm) | 11.42 | 12.02 | 11.45 | 0.59 | 9.13 |
| Ideal solar efficiency of a 500 nm film (%) | 0.23 | 0.14 | 0.22 | 0.09 | 3.79 |
| Ideal solar efficiency of a 2 µm film (%) | 0.56 | 0.33 | 0.54 | 0.23 | 5.99 |
| Solar limit of a perfect absorber with the same gap (%) | 1.24 | 1.24 | 1.21 | 0.03 | 10.09 |
| Reflectance at 589 nm (%) | 9.18 | 9.17 | 9.17 | 0.02 | 10.62 |

The error bar of HSE06's gaps is the 0.0081 eV between its two meshes, and covers the mesh alone.

#### Limits

The least gap is 0.06 eV under the least direct one, and absorption between the two, which needs a phonon, is left out.

The shift rests on HSE06. Another hybrid can give another gap, which the error bars don't cover.

The exciton's radius is too small for the hydrogen model, so its binding is only a rough size.

Local fields differ between the axes, so they can change the birefringence by far more than its error bar here. A self-consistent response to a field includes them, and this spectrum doesn't.

Gaussians at a few k-points give the absorption just above the edge as separate bumps, and what they spill under the least direct gap is cut from ε₂ but kept in ε₁. So the onset and any thin film's efficiency are rough.



Further known sources of error: the limited number of empty bands.

## Carrier masses of Cs3K4Hg9Au2Cl27 (S2)

The bands are VASP's, in r²SCAN, with a Hubbard U where the polymorph has one.

The values are those of state S2, which stands for the polymorph.

### The bands

The cell, in Å, is the one relaxed in r²SCAN+rVV10, with 45 atoms. Tensors below are in its Cartesian frame, directions in square brackets are the nearest short multiples of its vectors, within 8°, and k-points are fractions of its reciprocal vectors.

```
    9.2602    -0.0641     0.0713
   -0.5669     9.3774     0.0222
   -2.1199    -3.2116    15.0038
```

The density was found in r²SCAN without spin–orbit coupling, in VASP, with plane waves to 500 eV on a 3×3×2 mesh. rVV10, which serves the forces, is left out.

VASP printed these iterations, with the energy, its change and the residuals:

```
       N       E                     dE             d eps       ncg     rms          rms(c)
DAV:   1    -0.875021799787E+03   -0.87502E+03   -0.93705E+00  7880   0.136E+01    0.769E+00
DAV:   2    -0.875007143741E+03    0.14656E-01   -0.51715E-01  9340   0.368E+00    0.497E+00
DAV:   3    -0.875015604448E+03   -0.84607E-02   -0.14430E-01 10220   0.178E+00    0.128E+00
DAV:   4    -0.875014182153E+03    0.14223E-02   -0.22096E-02 10050   0.884E-01    0.840E-01
DAV:   5    -0.875014444429E+03   -0.26228E-03   -0.71673E-03  9930   0.390E-01    0.188E-01
DAV:   6    -0.875014286905E+03    0.15752E-03   -0.12109E-03  7420   0.241E-01    0.963E-02
DAV:   7    -0.875014310362E+03   -0.23457E-04   -0.22900E-04  4370   0.703E-02    0.527E-02
DAV:   8    -0.875014323363E+03   -0.13002E-04   -0.75983E-05  3860   0.771E-02    0.346E-02
DAV:   9    -0.875014323732E+03   -0.36859E-06   -0.47369E-05  3620   0.456E-02
   1 F= -.87501432E+03 E0= -.87501432E+03  d E =-.629845-107
```

Transport needs the bands' slopes within a few kT of each edge, which a uniform mesh smooths over where a valley is narrow. So the levels were found on a 6×6×4 mesh, and its spacing was then halved, up to three times, wherever a band bends sharply near an edge. That gave 135 distinct k-points, 76 of them on the uniform mesh. 30 valence and 7 conduction bands come within 1.2 eV of the edges, and BoltzTraP2 fitted each by a Fourier series that reaches 111 Å in real space. The density, the levels and the fit took 6898 s on 60 CPUs (Intel Xeon).

These are the levels in eV that VASP returned at those k-points, beginning with the nearest to either edge. V1 is the highest valence level and C1 the lowest conduction level.

| k | V3 | V2 | V1 | C1 | C2 | C3 |
| --- | --- | --- | --- | --- | --- | --- |
| (0, 0, 0) | 0.6212 | 0.6931 | 0.7058 | 3.4249 | 3.8714 | 4.0691 |
| (0, 0.5, 0.5) | 0.6554 | 0.7079 | 0.7710 | 3.8348 | 3.8633 | 3.9703 |
| (0.333, −0.333, 0.5) | 0.6390 | 0.6727 | 0.7697 | 3.7910 | 4.0735 | 4.1450 |
| (0.167, −0.333, 0.25) | 0.6370 | 0.6897 | 0.7693 | 3.7178 | 3.8621 | 4.1104 |
| (0.333, −0.333, −0.25) | 0.6318 | 0.6760 | 0.7689 | 3.7880 | 4.0594 | 4.1432 |
| (0, 0.5, 0.25) | 0.6473 | 0.7141 | 0.7686 | 3.8195 | 3.8570 | 4.0095 |
| (0.167, −0.333, 0.5) | 0.6441 | 0.6839 | 0.7680 | 3.7256 | 3.8776 | 4.0860 |
| (0.333, −0.333, 0.25) | 0.6386 | 0.6769 | 0.7680 | 3.8097 | 4.0145 | 4.1718 |
| (0.333, −0.333, 0) | 0.6346 | 0.6785 | 0.7670 | 3.8065 | 4.0071 | 4.1567 |
| (0, 0.5, 0) | 0.6438 | 0.7176 | 0.7664 | 3.8083 | 3.8522 | 4.0517 |
| (0.167, −0.333, 0) | 0.6373 | 0.6942 | 0.7662 | 3.6726 | 3.9335 | 4.0749 |
| (0.167, −0.333, −0.25) | 0.6401 | 0.6913 | 0.7650 | 3.6792 | 3.9726 | 4.0294 |
| (0.333, −0.167, 0.5) | 0.6261 | 0.6717 | 0.7643 | 3.7317 | 4.0370 | 4.1370 |
| (0.167, 0.5, 0.5) | 0.6548 | 0.6979 | 0.7639 | 3.8310 | 3.9406 | 4.0293 |
| (0.333, −0.167, −0.25) | 0.6182 | 0.6708 | 0.7638 | 3.7321 | 4.0020 | 4.1641 |
| (0.167, 0.5, 0.25) | 0.6472 | 0.7031 | 0.7617 | 3.8310 | 3.9256 | 4.0558 |
| (0.333, −0.167, 0.25) | 0.6286 | 0.6790 | 0.7617 | 3.7668 | 3.9626 | 4.1704 |
| (0.333, −0.167, 0) | 0.6219 | 0.6772 | 0.7614 | 3.7695 | 3.9381 | 4.1834 |
| (0.5, 0.167, 0.25) | 0.6208 | 0.6764 | 0.7608 | 3.8577 | 4.1140 | 4.1939 |
| (0, 0, 0.125) | 0.6206 | 0.6921 | 0.7058 | 3.4378 | 3.8445 | 4.0802 |
| (0.5, 0.167, 0) | 0.6206 | 0.6758 | 0.7597 | 3.8629 | 4.1189 | 4.2018 |
| (0.5, 0.167, 0.5) | 0.6246 | 0.6842 | 0.7590 | 3.8538 | 4.1211 | 4.1977 |
| (0.167, 0.5, −0.25) | 0.6512 | 0.7047 | 0.7584 | 3.8196 | 3.9328 | 4.0653 |
| (0.5, 0.167, −0.25) | 0.6252 | 0.6832 | 0.7579 | 3.8589 | 4.1293 | 4.1960 |
| (0, 0.083, 0) | 0.6229 | 0.6971 | 0.7075 | 3.4412 | 3.8747 | 4.0615 |
| (0.5, 0, 0.25) | 0.6170 | 0.6830 | 0.7565 | 3.8503 | 4.1047 | 4.1903 |
| (0.5, 0, 0.5) | 0.6135 | 0.6902 | 0.7564 | 3.8446 | 4.1049 | 4.1818 |
| (0.5, 0, 0) | 0.6207 | 0.6764 | 0.7563 | 3.8561 | 4.1055 | 4.1989 |
| (0.167, 0.5, 0) | 0.6487 | 0.7079 | 0.7559 | 3.8181 | 3.9255 | 4.0888 |
| (0.5, 0.333, 0.25) | 0.6198 | 0.6804 | 0.7542 | 3.8747 | 4.1448 | 4.2162 |
| (0.5, 0.333, 0.5) | 0.6287 | 0.6794 | 0.7540 | 3.8737 | 4.1597 | 4.2167 |
| (0.5, 0.333, 0) | 0.6200 | 0.6814 | 0.7527 | 3.8773 | 4.1443 | 4.2146 |
| (0, 0.333, 0) | 0.6361 | 0.7094 | 0.7525 | 3.6485 | 3.9209 | 3.9940 |
| (0, 0.333, −0.25) | 0.6390 | 0.7034 | 0.7525 | 3.6520 | 3.8731 | 4.0672 |
| (0.5, 0.333, −0.25) | 0.6286 | 0.6807 | 0.7524 | 3.8762 | 4.1607 | 4.2155 |
| (0, 0.083, −0.125) | 0.6224 | 0.6921 | 0.7089 | 3.4472 | 3.8567 | 4.0812 |
| (0.333, 0.5, 0.5) | 0.6441 | 0.6821 | 0.7503 | 3.8609 | 4.0964 | 4.1485 |
| (0.333, 0.5, −0.25) | 0.6361 | 0.6862 | 0.7490 | 3.8638 | 4.0801 | 4.1576 |
| (0.083, 0, −0.125) | 0.6194 | 0.6906 | 0.7083 | 3.4500 | 3.8809 | 4.0782 |
| (0.333, 0, 0.5) | 0.6142 | 0.6865 | 0.7483 | 3.7293 | 4.0116 | 4.1418 |
| (0, 0.333, 0.5) | 0.6492 | 0.7022 | 0.7473 | 3.7174 | 3.8093 | 4.0491 |
| (0.333, 0.5, 0.25) | 0.6444 | 0.6835 | 0.7473 | 3.8641 | 4.0780 | 4.1579 |
| (0.333, 0, −0.25) | 0.6167 | 0.6775 | 0.7471 | 3.7435 | 3.9586 | 4.1884 |
| (0.083, −0.25, 0.25) | 0.6316 | 0.6924 | 0.7470 | 3.5996 | 3.8233 | 4.1035 |
| (0.083, −0.25, 0) | 0.6299 | 0.6990 | 0.7469 | 3.5576 | 3.9098 | 4.0442 |
| (0.333, 0, 0.25) | 0.6169 | 0.6888 | 0.7463 | 3.7639 | 3.9717 | 4.1249 |
| (0, 0.333, 0.25) | 0.6408 | 0.7127 | 0.7461 | 3.7034 | 3.8574 | 3.9897 |
| (0.333, 0.5, 0) | 0.6389 | 0.6867 | 0.7459 | 3.8672 | 4.0649 | 4.1616 |
| (0.167, −0.167, 0.5) | 0.6268 | 0.6751 | 0.7454 | 3.6211 | 3.8138 | 4.1191 |
| (0.333, 0, 0) | 0.6194 | 0.6792 | 0.7454 | 3.7906 | 3.9084 | 4.1749 |
| (0.25, −0.083, −0.25) | 0.6155 | 0.6755 | 0.7449 | 3.6145 | 3.9518 | 4.1287 |
| (0.167, −0.167, 0.25) | 0.6281 | 0.6831 | 0.7446 | 3.6364 | 3.7764 | 4.1447 |
| (0.167, −0.167, −0.25) | 0.6213 | 0.6834 | 0.7434 | 3.5561 | 3.9244 | 4.0718 |
| (0.5, 0.5, 0.5) | 0.6296 | 0.6791 | 0.7428 | 3.8844 | 4.1755 | 4.2294 |
| (0.167, −0.167, 0) | 0.6250 | 0.6890 | 0.7426 | 3.5613 | 3.8835 | 4.1074 |
| (0.5, 0.5, 0.25) | 0.6241 | 0.6815 | 0.7425 | 3.8846 | 4.1669 | 4.2252 |
| (0.5, 0.5, 0) | 0.6122 | 0.6839 | 0.7420 | 3.8849 | 4.1586 | 4.2222 |
| (0.083, 0, 0) | 0.6206 | 0.6917 | 0.7103 | 3.4574 | 3.8607 | 4.0857 |
| (0.333, 0.167, 0) | 0.6224 | 0.6822 | 0.7401 | 3.8448 | 3.9566 | 4.1234 |
| (0.333, 0.167, 0.25) | 0.6243 | 0.6935 | 0.7393 | 3.8120 | 4.0165 | 4.0991 |
| (0, 0.083, 0.125) | 0.6223 | 0.7002 | 0.7056 | 3.4602 | 3.8404 | 4.0659 |
| (0.333, 0.167, −0.25) | 0.6221 | 0.6860 | 0.7378 | 3.8249 | 3.9466 | 4.1721 |
| (0.083, −0.083, −0.125) | 0.6208 | 0.6945 | 0.7143 | 3.4607 | 3.8846 | 4.0661 |
| (0.333, 0.167, 0.5) | 0.6222 | 0.6976 | 0.7370 | 3.7976 | 3.9862 | 4.1637 |
| (0.083, −0.083, 0) | 0.6226 | 0.6939 | 0.7157 | 3.4616 | 3.8722 | 4.0814 |
| (0.25, 0, −0.375) | 0.6161 | 0.6793 | 0.7367 | 3.6212 | 3.9526 | 4.1249 |
| (0, 0.25, 0) | 0.6298 | 0.7050 | 0.7363 | 3.5601 | 3.9031 | 4.0167 |
| (0, 0.25, −0.125) | 0.6294 | 0.7029 | 0.7350 | 3.5549 | 3.8905 | 4.0509 |
| (0.25, 0, −0.25) | 0.6166 | 0.6780 | 0.7349 | 3.6216 | 3.9362 | 4.1422 |
| (0.333, 0.333, 0.5) | 0.6281 | 0.6914 | 0.7345 | 3.8810 | 4.0052 | 4.1617 |
| (0.333, 0.333, −0.25) | 0.6258 | 0.6906 | 0.7334 | 3.8944 | 4.0015 | 4.1565 |
| (0.333, 0.333, 0.25) | 0.6262 | 0.6941 | 0.7330 | 3.8754 | 4.0421 | 4.1315 |
| (0, 0.25, −0.25) | 0.6320 | 0.6991 | 0.7326 | 3.5708 | 3.8551 | 4.0825 |
| (0.333, 0.333, 0) | 0.6193 | 0.6938 | 0.7323 | 3.8866 | 4.0458 | 4.1199 |
| (0.083, 0, −0.25) | 0.6187 | 0.6881 | 0.7073 | 3.4674 | 3.8505 | 4.0893 |
| (0.083, −0.167, 0.25) | 0.6271 | 0.6876 | 0.7308 | 3.5529 | 3.7859 | 4.1208 |
| (0, 0.25, −0.375) | 0.6373 | 0.6951 | 0.7306 | 3.6060 | 3.8082 | 4.0925 |
| (0.167, −0.083, −0.25) | 0.6171 | 0.6821 | 0.7302 | 3.5246 | 3.9138 | 4.0873 |
| (0.083, −0.167, 0.125) | 0.6266 | 0.6931 | 0.7301 | 3.5143 | 3.8455 | 4.0975 |
| (0.083, −0.167, 0) | 0.6258 | 0.6963 | 0.7295 | 3.4964 | 3.8895 | 4.0647 |
| (0.083, −0.167, −0.125) | 0.6243 | 0.6964 | 0.7291 | 3.5012 | 3.8954 | 4.0465 |
| (0.167, −0.083, −0.125) | 0.6185 | 0.6865 | 0.7289 | 3.5217 | 3.9054 | 4.0986 |
| (0.25, 0.083, −0.375) | 0.6188 | 0.6868 | 0.7289 | 3.6480 | 3.9447 | 4.1356 |
| (0.083, 0.083, −0.125) | 0.6212 | 0.6902 | 0.7088 | 3.4708 | 3.8830 | 4.0772 |
| (0.167, 0, 0.25) | 0.6185 | 0.6892 | 0.7254 | 3.6405 | 3.7320 | 4.1208 |
| (0.167, 0, 0.5) | 0.6177 | 0.6820 | 0.7245 | 3.5775 | 3.8222 | 4.1091 |
| (0.167, 0.333, 0.5) | 0.6490 | 0.7068 | 0.7243 | 3.7674 | 3.8958 | 4.0817 |
| (0, 0, 0.25) | 0.6198 | 0.6900 | 0.7050 | 3.4749 | 3.7809 | 4.0998 |
| (0.167, 0.333, 0.25) | 0.6406 | 0.7176 | 0.7223 | 3.8019 | 3.9073 | 4.0093 |
| (0.167, 0, −0.375) | 0.6178 | 0.6804 | 0.7221 | 3.5395 | 3.8811 | 4.1028 |
| (0.167, 0.333, 0) | 0.6376 | 0.7175 | 0.7220 | 3.7854 | 3.9253 | 4.0018 |
| (0.167, 0.333, −0.25) | 0.6436 | 0.7102 | 0.7217 | 3.7555 | 3.9047 | 4.0780 |
| (0.167, 0.167, 0.25) | 0.6251 | 0.7023 | 0.7211 | 3.7046 | 3.7867 | 4.0652 |
| (0.167, 0, 0) | 0.6194 | 0.6883 | 0.7210 | 3.5482 | 3.8462 | 4.1185 |
| (0.083, 0.25, −0.125) | 0.6294 | 0.7081 | 0.7210 | 3.5956 | 3.9017 | 4.0416 |
| (0, 0.083, −0.25) | 0.6220 | 0.6872 | 0.7091 | 3.4777 | 3.8015 | 4.1056 |
| (0.167, 0, −0.25) | 0.6173 | 0.6820 | 0.7203 | 3.5202 | 3.9086 | 4.1009 |
| (0.083, −0.083, 0.25) | 0.6224 | 0.6850 | 0.7201 | 3.5327 | 3.7530 | 4.1257 |
| (0.167, 0, −0.125) | 0.6180 | 0.6852 | 0.7199 | 3.5231 | 3.8932 | 4.1084 |
| (0.167, 0.167, 0) | 0.6242 | 0.6961 | 0.7192 | 3.6403 | 3.8558 | 4.0670 |
| (0, 0.167, 0.125) | 0.6256 | 0.7030 | 0.7188 | 3.5115 | 3.8482 | 4.0426 |
| (0.083, −0.083, 0.5) | 0.6218 | 0.6807 | 0.7186 | 3.5803 | 3.7023 | 4.1181 |
| (0, 0.167, 0) | 0.6259 | 0.7022 | 0.7182 | 3.4880 | 3.8851 | 4.0423 |
| (0.083, −0.083, 0.125) | 0.6230 | 0.6902 | 0.7182 | 3.4867 | 3.8207 | 4.1081 |
| (0, 0.167, 0.25) | 0.6248 | 0.7022 | 0.7175 | 3.5544 | 3.7815 | 4.0607 |
| (0, 0.167, −0.125) | 0.6255 | 0.6987 | 0.7172 | 3.4877 | 3.8734 | 4.0688 |
| (0.083, 0.083, −0.25) | 0.6212 | 0.6870 | 0.7070 | 3.4815 | 3.8628 | 4.0937 |
| (0, 0.167, −0.25) | 0.6263 | 0.6929 | 0.7166 | 3.5106 | 3.8285 | 4.0982 |
| (0, 0.167, −0.375) | 0.6282 | 0.6892 | 0.7161 | 3.5540 | 3.7677 | 4.1096 |
| (0.167, 0.083, −0.25) | 0.6205 | 0.6832 | 0.7159 | 3.5445 | 3.9070 | 4.1069 |
| (0.083, 0.25, −0.375) | 0.6386 | 0.7018 | 0.7157 | 3.6139 | 3.8610 | 4.0891 |
| (0.167, 0.083, −0.375) | 0.6201 | 0.6863 | 0.7157 | 3.5579 | 3.8915 | 4.1072 |
| (0, 0.167, 0.5) | 0.6275 | 0.6921 | 0.7155 | 3.6075 | 3.7067 | 4.1013 |
| (0.167, 0.167, −0.25) | 0.6245 | 0.6887 | 0.7149 | 3.5957 | 3.9081 | 4.1006 |
| (0.083, −0.083, −0.25) | 0.6194 | 0.6913 | 0.7147 | 3.4837 | 3.8447 | 4.0774 |
| (0.167, 0.167, 0.5) | 0.6228 | 0.6994 | 0.7146 | 3.6290 | 3.8722 | 4.0955 |
| (0.083, 0.167, 0) | 0.6252 | 0.7026 | 0.7141 | 3.5394 | 3.8663 | 4.0481 |
| (0.083, 0.083, 0) | 0.6221 | 0.6942 | 0.7104 | 3.4844 | 3.8578 | 4.0731 |
| (0.083, 0, 0.25) | 0.6197 | 0.6883 | 0.7140 | 3.5406 | 3.7319 | 4.1134 |
| (0.083, 0, 0.375) | 0.6194 | 0.6854 | 0.7130 | 3.5922 | 3.6732 | 4.1178 |
| (0.083, 0, 0.125) | 0.6206 | 0.6908 | 0.7127 | 3.4891 | 3.8035 | 4.1018 |
| (0.083, 0.083, 0.125) | 0.6224 | 0.6963 | 0.7119 | 3.5209 | 3.7990 | 4.0806 |
| (0.083, 0.167, −0.125) | 0.6244 | 0.6995 | 0.7107 | 3.5211 | 3.8905 | 4.0627 |
| (0.083, 0, 0.5) | 0.6199 | 0.6839 | 0.7103 | 3.5617 | 3.7114 | 4.1153 |
| (0.083, 0.083, 0.375) | 0.6207 | 0.6954 | 0.7089 | 3.6124 | 3.6856 | 4.1001 |
| (0.083, 0.167, −0.25) | 0.6257 | 0.6948 | 0.7089 | 3.5254 | 3.8771 | 4.0878 |
| (0.083, 0, −0.375) | 0.6195 | 0.6851 | 0.7080 | 3.5070 | 3.7862 | 4.1054 |
| (0, 0.083, −0.375) | 0.6226 | 0.6853 | 0.7078 | 3.5284 | 3.7303 | 4.1171 |
| (0.083, 0.167, −0.375) | 0.6272 | 0.6945 | 0.7076 | 3.5516 | 3.8369 | 4.1005 |
| (0, 0.083, 0.5) | 0.6223 | 0.6889 | 0.7057 | 3.5829 | 3.6669 | 4.1141 |
| (0.083, 0.083, −0.375) | 0.6218 | 0.6879 | 0.7055 | 3.5151 | 3.8092 | 4.1060 |
| (0, 0.083, 0.375) | 0.6211 | 0.6958 | 0.7037 | 3.5583 | 3.6972 | 4.1016 |
| (0, 0, 0.375) | 0.6203 | 0.6881 | 0.7032 | 3.5304 | 3.7046 | 4.1136 |
| (0, 0.083, 0.25) | 0.6212 | 0.7008 | 0.7032 | 3.5018 | 3.7728 | 4.0838 |
| (0, 0, 0.5) | 0.6209 | 0.6874 | 0.7021 | 3.5759 | 3.6515 | 4.1182 |

BoltzTraP2 returned 0.7735 eV for the valence band's top and 3.4249 eV for the conduction band's bottom. Their difference is a gap of 2.651 eV, against 2.631 eV in the run that relaxed the cell, which had rVV10 and other settings. A semilocal gap is too narrow, and a hybrid functional widens it by mixing in exact exchange. In separate runs in our DFT code, the dielectric-dependent hybrid of r²SCAN made this state's gap 2.248 eV wider than r²SCAN did, so for transport the two sides were moved that much further apart. That matters only for carriers that heat excites across it, and leaves the masses as they are.

A series can swing between its points, so 40 further k-points beside the edges were calculated and kept out of the fit:

| k | V1 calculated | V1 fitted | C1 calculated | C1 fitted |
| --- | --- | --- | --- | --- |
| (0.005, −0.012, −0.011) | 0.7058 | 0.7058 | 3.4253 | 3.4253 |
| (−0.026, −0.009, 0.028) | 0.7060 | 0.7061 | 3.4277 | 3.4278 |
| (−0.016, 0.032, −0.071) | 0.7072 | 0.7072 | 3.4326 | 3.4324 |
| (−0.068, 0.059, 0.057) | 0.7102 | 0.7103 | 3.4453 | 3.4454 |
| (0.005, −0.012, 0.239) | 0.7060 | 0.7061 | 3.4716 | 3.4717 |
| (−0.026, −0.009, 0.278) | 0.7038 | 0.7043 | 3.4750 | 3.4747 |
| (−0.016, 0.032, 0.179) | 0.7041 | 0.7041 | 3.4518 | 3.4521 |
| (−0.068, 0.059, 0.307) | 0.7097 | 0.7093 | 3.4926 | 3.4926 |
| (0.005, 0.155, −0.011) | 0.7154 | 0.7155 | 3.4800 | 3.4798 |
| (−0.026, 0.158, 0.028) | 0.7196 | 0.7195 | 3.4802 | 3.4803 |
| (−0.016, 0.199, −0.071) | 0.7263 | 0.7262 | 3.5070 | 3.5074 |
| (−0.068, 0.226, 0.057) | 0.7395 | 0.7397 | 3.5354 | 3.5351 |
| (0.005, 0.155, −0.261) | 0.7144 | 0.7143 | 3.5064 | 3.5062 |
| (−0.026, 0.158, −0.222) | 0.7196 | 0.7196 | 3.5052 | 3.5050 |
| (−0.016, 0.199, −0.321) | 0.7240 | 0.7241 | 3.5560 | 3.5549 |
| (−0.068, 0.226, −0.193) | 0.7396 | 0.7396 | 3.5575 | 3.5580 |
| (0.005, 0.488, 0.239) | 0.7678 | 0.7678 | 3.8191 | 3.8204 |
| (−0.026, 0.491, 0.278) | 0.7680 | 0.7682 | 3.8199 | 3.8207 |
| (−0.016, −0.468, 0.179) | 0.7672 | 0.7669 | 3.7972 | 3.8006 |
| (−0.068, −0.441, 0.307) | 0.7610 | 0.7598 | 3.7991 | 3.7958 |
| (0.005, 0.488, 0.489) | 0.7708 | 0.7707 | 3.8340 | 3.8341 |
| (−0.026, 0.491, −0.472) | 0.7711 | 0.7711 | 3.8323 | 3.8330 |
| (−0.016, −0.468, 0.429) | 0.7695 | 0.7693 | 3.8230 | 3.8233 |
| (−0.068, −0.441, −0.443) | 0.7610 | 0.7602 | 3.8262 | 3.8223 |
| (0.171, −0.012, −0.261) | 0.7224 | 0.7224 | 3.5245 | 3.5245 |
| (0.14, −0.009, −0.222) | 0.7163 | 0.7162 | 3.4941 | 3.4940 |
| (0.15, 0.032, −0.321) | 0.7157 | 0.7156 | 3.5201 | 3.5207 |
| (0.099, 0.059, −0.193) | 0.7087 | 0.7087 | 3.4738 | 3.4739 |
| (0.171, −0.345, 0.239) | 0.7704 | 0.7704 | 3.7269 | 3.7277 |
| (0.14, −0.342, 0.278) | 0.7690 | 0.7692 | 3.7136 | 3.7144 |
| (0.15, −0.302, 0.179) | 0.7643 | 0.7642 | 3.6656 | 3.6681 |
| (0.099, −0.274, 0.307) | 0.7538 | 0.7540 | 3.6451 | 3.6422 |
| (0.338, −0.345, 0.489) | 0.7688 | 0.7687 | 3.7995 | 3.7993 |
| (0.307, −0.342, −0.472) | 0.7705 | 0.7704 | 3.7781 | 3.7795 |
| (0.317, −0.302, 0.429) | 0.7706 | 0.7708 | 3.7735 | 3.7752 |
| (0.265, −0.274, −0.443) | 0.7691 | 0.7693 | 3.7128 | 3.7148 |
| (0.338, −0.345, −0.261) | 0.7682 | 0.7680 | 3.7966 | 3.7963 |
| (0.307, −0.342, −0.222) | 0.7690 | 0.7688 | 3.7731 | 3.7736 |
| (0.317, −0.302, −0.321) | 0.7704 | 0.7707 | 3.7582 | 3.7584 |
| (0.265, −0.274, −0.193) | 0.7675 | 0.7676 | 3.6994 | 3.6994 |

Over all the bands, weighted by how near each level is to its edge, the root mean square miss is 0.6 meV. The series overshoots the calculated edges by 3 meV at most.

### Valleys and band edges

A valley is a minimum of a band's distance from the gap. Minima with a barrier of under 15 meV between them count as one valley, which is placed at a point of symmetry if it holds one, and its depth is that of its lowest point. These lie within 0.3 eV of their edge. Copies are those that symmetry makes, less any that are joined in that way, and more copies or bands hold more carriers at the same energy.

| Carriers | k | Depth (eV) | Copies | Bands |
| --- | --- | --- | --- | --- |
| holes | (0, 0.5, 0.5) | 0.000 | 1 | 1 |
| holes | (0, 0.5, 0) | 0.052 | 1 | 1 |
| holes | (0, 0.5, 0.5) | 0.117 | 1 | 1 |
| holes | (0.5, 0.5, 0) | 0.182 | 1 | 1 |
| electrons | (0, 0, 0) | 0.000 | 1 | 1 |
| electrons | (0, 0, 0.5) | 0.227 | 1 | 1 |

The highest valence band is 0.07 eV wide among the calculated points, and the lowest conduction band 0.47 eV.

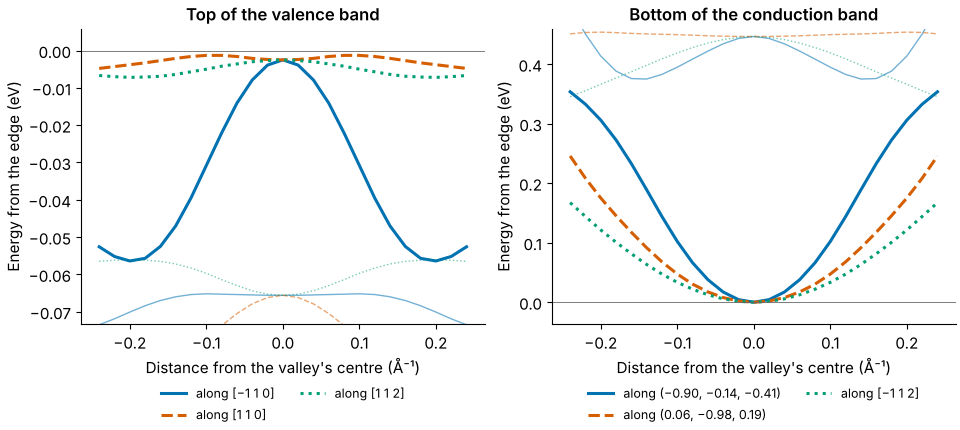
The interpolated bands of Cs3K4Hg9Au2Cl27 (S2) near each edge, in r²SCAN, along the three principal axes of that side's conductivity. Thick lines are the band at the edge, and thin ones any of the next three that come into view. The two panels have their own scales.

The band at the holes' edge, in eV from that edge, through k = (0, 0.5, 0.5):

| Distance (Å⁻¹) | Along [−1 1 0] | Along [1 1 0] | Along [1 1 2] |
| --- | --- | --- | --- |
| −0.24 | −0.0526 | −0.0048 | −0.0067 |
| −0.22 | −0.0552 | −0.0043 | −0.0070 |
| −0.20 | −0.0564 | −0.0038 | −0.0072 |
| −0.18 | −0.0557 | −0.0033 | −0.0071 |
| −0.16 | −0.0525 | −0.0027 | −0.0069 |
| −0.14 | −0.0470 | −0.0021 | −0.0064 |
| −0.12 | −0.0395 | −0.0016 | −0.0057 |
| −0.10 | −0.0308 | −0.0013 | −0.0050 |
| −0.08 | −0.0221 | −0.0013 | −0.0042 |
| −0.06 | −0.0141 | −0.0016 | −0.0036 |
| −0.04 | −0.0079 | −0.0021 | −0.0030 |
| −0.02 | −0.0039 | −0.0024 | −0.0027 |
| 0.00 | −0.0025 | −0.0025 | −0.0025 |
| 0.02 | −0.0039 | −0.0024 | −0.0027 |
| 0.04 | −0.0079 | −0.0021 | −0.0030 |
| 0.06 | −0.0141 | −0.0016 | −0.0036 |
| 0.08 | −0.0221 | −0.0013 | −0.0042 |
| 0.10 | −0.0308 | −0.0013 | −0.0050 |
| 0.12 | −0.0395 | −0.0016 | −0.0057 |
| 0.14 | −0.0470 | −0.0021 | −0.0064 |
| 0.16 | −0.0525 | −0.0027 | −0.0069 |
| 0.18 | −0.0557 | −0.0033 | −0.0071 |
| 0.20 | −0.0564 | −0.0038 | −0.0072 |
| 0.22 | −0.0552 | −0.0043 | −0.0070 |
| 0.24 | −0.0526 | −0.0048 | −0.0067 |

Its rise is its mean move away from the gap at ±0.04 Å⁻¹, and a parabola has m/mₑ = 3.81 eV Å² × k² over that rise. These masses are the fitted series' at this one point, and the next section's average over all the warm carriers. A rise that is smaller than the fit's miss of 0.6 meV gives only a rough one.

| Along | Rise (meV) | Mass (mₑ) |
| --- | --- | --- |
| [−1 1 0] | 5.40 | 1.1 |
| [1 1 0] | −0.40 | bends towards the gap |
| [1 1 2] | 0.50 | 12 |

The band at the electrons' edge, in eV from that edge, through k = (0, 0, 0):

| Distance (Å⁻¹) | Along (−0.90, −0.14, −0.41) | Along (0.06, −0.98, 0.19) | Along [−1 1 2] |
| --- | --- | --- | --- |
| −0.24 | 0.3536 | 0.2457 | 0.1673 |
| −0.22 | 0.3327 | 0.2083 | 0.1440 |
| −0.20 | 0.3060 | 0.1751 | 0.1214 |
| −0.18 | 0.2726 | 0.1453 | 0.1007 |
| −0.16 | 0.2329 | 0.1175 | 0.0814 |
| −0.14 | 0.1889 | 0.0915 | 0.0634 |
| −0.12 | 0.1439 | 0.0678 | 0.0472 |
| −0.10 | 0.1021 | 0.0473 | 0.0334 |
| −0.08 | 0.0663 | 0.0304 | 0.0219 |
| −0.06 | 0.0379 | 0.0173 | 0.0125 |
| −0.04 | 0.0171 | 0.0078 | 0.0056 |
| −0.02 | 0.0043 | 0.0020 | 0.0014 |
| 0.00 | 0.0000 | 0.0000 | 0.0000 |
| 0.02 | 0.0043 | 0.0020 | 0.0014 |
| 0.04 | 0.0171 | 0.0078 | 0.0056 |
| 0.06 | 0.0379 | 0.0173 | 0.0125 |
| 0.08 | 0.0663 | 0.0304 | 0.0219 |
| 0.10 | 0.1021 | 0.0473 | 0.0334 |
| 0.12 | 0.1439 | 0.0678 | 0.0472 |
| 0.14 | 0.1889 | 0.0915 | 0.0634 |
| 0.16 | 0.2329 | 0.1175 | 0.0814 |
| 0.18 | 0.2726 | 0.1453 | 0.1007 |
| 0.20 | 0.3060 | 0.1751 | 0.1214 |
| 0.22 | 0.3327 | 0.2083 | 0.1440 |
| 0.24 | 0.3536 | 0.2457 | 0.1673 |

Its rises and masses are found in the same way.

| Along | Rise (meV) | Mass (mₑ) |
| --- | --- | --- |
| (−0.90, −0.14, −0.41) | 17.10 | 0.36 |
| (0.06, −0.98, 0.19) | 7.80 | 0.78 |
| [−1 1 2] | 5.60 | 1.1 |

### Effective masses

The mass that counts for conduction averages over every valley and band that the carriers occupy. With one time τ between collisions, σ = ne²τ/m, so the calculated σ/τ and n give the tensor 1/m without any knowledge of τ.

For holes at 300 K, BoltzTraP2 returned these densities and conductivities, with σ/τ in 10¹⁶ S/(m s):

| Fermi level into the band (eV) | Holes per cm³ | xx | xy | xz | yy | yz | zz |
| --- | --- | --- | --- | --- | --- | --- | --- |
| −0.280 | 1.35×10¹⁶ | 0.0039 | −0.0031 | −0.0001 | 0.0044 | 0.0000 | 0.0002 |
| −0.260 | 2.94×10¹⁶ | 0.0084 | −0.0068 | −0.0001 | 0.0096 | 0.0000 | 0.0004 |
| −0.240 | 6.36×10¹⁶ | 0.0183 | −0.0147 | −0.0003 | 0.0208 | 0.0000 | 0.0008 |
| −0.220 | 1.38×10¹⁷ | 0.0396 | −0.0318 | −0.0006 | 0.0450 | 0.0001 | 0.0017 |
| −0.200 | 2.99×10¹⁷ | 0.0859 | −0.0689 | −0.0014 | 0.0976 | 0.0002 | 0.0037 |
| −0.180 | 6.48×10¹⁷ | 0.1862 | −0.1492 | −0.0029 | 0.2115 | 0.0004 | 0.0081 |
| −0.160 | 1.40×10¹⁸ | 0.4033 | −0.3231 | −0.0064 | 0.4579 | 0.0009 | 0.0176 |
| −0.140 | 3.04×10¹⁸ | 0.8725 | −0.6988 | −0.0138 | 0.9905 | 0.0020 | 0.0380 |
| −0.120 | 6.57×10¹⁸ | 1.8837 | −1.5076 | −0.0297 | 2.1372 | 0.0042 | 0.0821 |
| −0.100 | 1.42×10¹⁹ | 4.0481 | −3.2350 | −0.0640 | 4.5872 | 0.0089 | 0.1767 |
| −0.080 | 3.04×10¹⁹ | 8.6145 | −6.8620 | −0.1364 | 9.7350 | 0.0181 | 0.3769 |
| −0.060 | 6.42×10¹⁹ | 17.9594 | −14.2084 | −0.2855 | 20.1799 | 0.0343 | 0.7905 |

Between those rows, the 1.0×10¹⁷ holes per cm³ of a net doping of 10¹⁷ have this σ/τ, in the same unit:

```
    0.028738    -0.023029    -0.000453
   -0.023029     0.032637     0.000066
   -0.000453     0.000066     0.001251
```

Dividing by ne²/mₑ = 0.2818, also in that unit, gives 1/m in 1/mₑ:

```
    0.10198    -0.08172    -0.00161
   -0.08172     0.11582     0.00023
   -0.00161     0.00023     0.00444
```

Its principal masses are 5.2 along [−1 1 0], over 30 along [1 1 0] and over 30 along [1 1 2]. The conductivity mass of grains side by side is their harmonic mean, 13.5 mₑ. The Fermi level lies 0.228 eV from the edge, inside the gap, where one parabolic band of free electrons would hold 3.66×10¹⁵ per cm³. The density-of-states mass is therefore (1.00×10¹⁷/3.66×10¹⁵)^(2/3) = 9.07 mₑ.

With four different tenths of the k-points left out of the fit, though never the two at the edges, the conductivity mass is 13.59, 13.52, 13.99 and 13.50. Its largest change, 0.49 mₑ, is taken as the error from the sampling.

For electrons at 300 K, BoltzTraP2 returned these densities and conductivities, with σ/τ in 10¹⁶ S/(m s):

| Fermi level into the band (eV) | Electrons per cm³ | xx | xy | xz | yy | yz | zz |
| --- | --- | --- | --- | --- | --- | --- | --- |
| −0.180 | 1.41×10¹⁶ | 0.0887 | 0.0078 | 0.0264 | 0.0477 | 0.0011 | 0.0443 |
| −0.160 | 3.06×10¹⁶ | 0.1921 | 0.0168 | 0.0572 | 0.1033 | 0.0024 | 0.0959 |
| −0.140 | 6.63×10¹⁶ | 0.4162 | 0.0364 | 0.1239 | 0.2238 | 0.0052 | 0.2078 |
| −0.120 | 1.43×10¹⁷ | 0.9005 | 0.0788 | 0.2681 | 0.4843 | 0.0112 | 0.4495 |
| −0.100 | 3.10×10¹⁷ | 1.9443 | 0.1701 | 0.5788 | 1.0457 | 0.0241 | 0.9704 |
| −0.080 | 6.66×10¹⁷ | 4.1792 | 0.3657 | 1.2440 | 2.2477 | 0.0518 | 2.0853 |
| −0.060 | 1.42×10¹⁸ | 8.8993 | 0.7792 | 2.6486 | 4.7863 | 0.1100 | 4.4380 |
| −0.040 | 2.97×10¹⁸ | 18.5991 | 1.6303 | 5.5340 | 10.0029 | 0.2286 | 9.2648 |
| −0.020 | 6.02×10¹⁸ | 37.5515 | 3.2986 | 11.1660 | 20.1947 | 0.4562 | 18.6640 |
| 0.000 | 1.15×10¹⁹ | 71.6814 | 6.3227 | 21.2827 | 38.5471 | 0.8517 | 35.4818 |
| +0.020 | 2.06×10¹⁹ | 126.7910 | 11.2661 | 37.5197 | 68.1835 | 1.4460 | 62.3276 |
| +0.040 | 3.39×10¹⁹ | 205.9120 | 18.5215 | 60.5173 | 110.7750 | 2.1806 | 100.1160 |
| +0.060 | 5.17×10¹⁹ | 308.2730 | 28.2572 | 89.4096 | 166.0780 | 2.8707 | 147.2940 |
| +0.080 | 7.39×10¹⁹ | 430.3570 | 40.5240 | 121.8010 | 232.6740 | 3.2403 | 199.8490 |

Between those rows, the 1.0×10¹⁷ electrons per cm³ of a net doping of 10¹⁷ have this σ/τ, in the same unit:

```
    0.6276     0.0549     0.1868
    0.0549     0.3375     0.0078
    0.1868     0.0078     0.3133
```

Dividing by ne²/mₑ = 0.2818, also in that unit, gives 1/m in 1/mₑ:

```
    2.227     0.195     0.663
    0.195     1.198     0.028
    0.663     0.028     1.112
```

Its principal masses are 0.39 along (0.90, 0.14, 0.41), 0.85 along (−0.06, 0.98, −0.19) and 1.3 along [−1 1 2]. The conductivity mass of grains side by side is their harmonic mean, 0.661 mₑ. The Fermi level lies 0.129 eV from the edge, inside the gap, where one parabolic band of free electrons would hold 1.68×10¹⁷ per cm³. The density-of-states mass is therefore (1.00×10¹⁷/1.68×10¹⁷)^(2/3) = 0.708 mₑ.

With four different tenths of the k-points left out of the fit, though never the two at the edges, the conductivity mass is 0.6615, 0.6615, 0.6613 and 0.6608. Its largest change, 4.5×10⁻⁴ mₑ, is taken as the error from the sampling. BoltzTraP2's four fits and sums, for both carriers, took 13 s on 4 CPUs (Intel Xeon @ 2.80GHz).

Hotter carriers reach further from the edge, where a band is no longer a parabola and other valleys begin:

| Carriers | T (K) | Lightest | Middle | Heaviest | Conductivity mass | Density-of-states mass |
| --- | --- | --- | --- | --- | --- | --- |
| holes | 300 | 5.24 | over 30 | over 30 | 13.5 | 9.07 |
| holes | 600 | 11.7 | over 30 | over 30 | 27.9 | 7.14 |
| holes | 900 | 19.1 | over 30 | over 30 | over 30 | 6.13 |
| electrons | 300 | 0.390 | 0.847 | 1.26 | 0.661 | 0.708 |
| electrons | 600 | 0.462 | 0.954 | 1.59 | 0.781 | 0.751 |
| electrons | 900 | 0.578 | 1.15 | 2.15 | 0.978 | 0.807 |

### The undoped crystal

A band holds carriers as N = 2(m kT/2πħ²)^(3/2) levels at its edge would, with m the density-of-states mass above. Heat then excites nᵢ = √(N_c N_v) exp(−E_g/2kT) of each kind. The gap is 2.651 + 2.248 = 4.899 eV, with the correction from the dielectric-dependent hybrid of r²SCAN, and is kept at its value for atoms at rest. Hybrids differ in how much exact exchange they mix in, and so in the gap. In the calculation of this polymorph's optics, HSE06 widens it by 3.509 − 2.631 = 0.878 eV. That would multiply nᵢ at 300 K by exp((2.248 − 0.878) eV/2kT), which is about 3.2×10¹¹, and shows how uncertain nᵢ is.

| T (K) | N_c (per cm³) | N_v (per cm³) | E_g/2kT | nᵢ (per cm³) | Fermi level above the valence top (eV) |
| --- | --- | --- | --- | --- | --- |
| 300 | 1.49×10¹⁹ | 6.85×10²⁰ | 94.76 | 7.11×10⁻²² | 2.499 |
| 600 | 4.62×10¹⁹ | 1.35×10²¹ | 47.38 | 0.663 | 2.537 |
| 900 | 9.46×10¹⁹ | 1.98×10²¹ | 31.59 | 8.29×10⁶ | 2.568 |

### The Hall effect

With one kind of carrier alone, a Hall measurement gives n/r in place of the carriers' density n. With one time between collisions, the factor r is 1 for a single parabolic band, and departs from it where bands are warped or where light and heavy carriers conduct together. The sums were taken on a mesh of 55×55×33. For each carrier, S is the sum of v²(−∂f/∂E) along an axis, in 1/mₑ, and A is that of the slopes times the band's curvature in the plane of two axes, in 1/mₑ². For a field along axis 3, r₃ = A₁₂/(S₁S₂), and likewise for the others. None is given where the carriers would have to move along an axis with a mass over 3, since they would hop. A time that changes with energy would raise r. The fit and these sums took 9 s on 16 CPUs (AMD EPYC).

For electrons, axes 1, 2 and 3 lie along (−0.90, −0.14, −0.41), (0.06, −0.98, 0.19) and [−1 1 2].

| T (K) | Per cm³ | S₁ | S₂ | S₃ | A₂₃ | A₁₃ | A₁₂ | r₁ | r₂ | r₃ |
| --- | --- | --- | --- | --- | --- | --- | --- | --- | --- | --- |
| 300 | 10¹⁷ | 2.562 | 1.180 | 0.7945 | 0.9438 | 2.048 | 3.037 | 1.01 | 1.01 | 1.00 |
| 300 | 10¹⁹ | 2.536 | 1.169 | 0.7814 | 0.9200 | 1.994 | 2.978 | 1.01 | 1.01 | 1.00 |
| 300 | 10²⁰ | 2.249 | 1.072 | 0.6609 | 0.7244 | 1.510 | 2.441 | 1.02 | 1.02 | 1.01 |
| 600 | 10¹⁷ | 2.156 | 1.050 | 0.6332 | 0.7069 | 1.457 | 2.366 | 1.06 | 1.07 | 1.05 |
| 600 | 10¹⁹ | 2.127 | 1.041 | 0.6220 | 0.6906 | 1.417 | 2.320 | 1.07 | 1.08 | 1.05 |
| 600 | 10²⁰ | 1.874 | 0.9638 | 0.5253 | 0.5571 | 1.076 | 1.929 | 1.10 | 1.12 | 1.07 |
| 900 | 10¹⁷ | 1.712 | 0.8744 | 0.4807 | 0.5045 | 0.9917 | 1.738 | 1.20 | 1.23 | 1.16 |
| 900 | 10¹⁹ | 1.691 | 0.8667 | 0.4733 | 0.4944 | 0.9679 | 1.708 | 1.21 | 1.24 | 1.17 |
| 900 | 10²⁰ | 1.515 | 0.7993 | 0.4121 | 0.4134 | 0.7790 | 1.458 | 1.26 | 1.30 | 1.21 |

### Limits

A mass's error bar is its largest change when a tenth of the k-points is left out of the fit. That covers the sampling alone, and not the functional or the model. Two of the holes' bands meet within 0.1 eV of the edge. The series rounds such a crossing, which can move the mass by more than its error bar. Spin–orbit coupling is left out of S2, though heavy elements make up much of a band edge in the run that relaxed the cell, so that side's mass is uncertain. No Boltzmann mobility is given for holes. The holes' conductivity mass is over 3 electron masses, so they would go only about an atomic spacing between collisions, and band transport doesn't describe them. No Boltzmann mobility is given for electrons. It would need the static permittivity and the elastic constants of this cell from DFT. Whether the crystal can be doped is a question for its defects.

## Thermoelectric transport in Cs3K4Hg9Au2Cl27 (S2)

The bands are VASP's, in r²SCAN, with a Hubbard U where the polymorph has one.

The values are those of state S2, which stands for the polymorph. The bands, and any rates of scattering, are those of the calculation of the carriers.

### From the bands alone

The Seebeck coefficient S is the mean entropy that a carrier takes with it, over its charge. It depends on how the time between collisions changes with energy, and not on its size, so with few carriers, all of one kind, the bands nearly settle it. Rigid bands are filled to each doping. Two simple models show how much it hangs on the scattering: one time for all carriers, and a rate in proportion to the density of states, as sound waves give. σ/τ is the conductivity for each second of that one time. A mean S is tr(σS)/tr σ, in which each direction counts by its conductivity, so off-diagonal terms can put it outside the three entries shown. The second model's rate can turn the sign of S, which is that model's doing and no prediction. Where heat excites about as many carriers as the doping gives, electrons and holes cancel in S, which then hangs on the gap and on the ratio of their times.

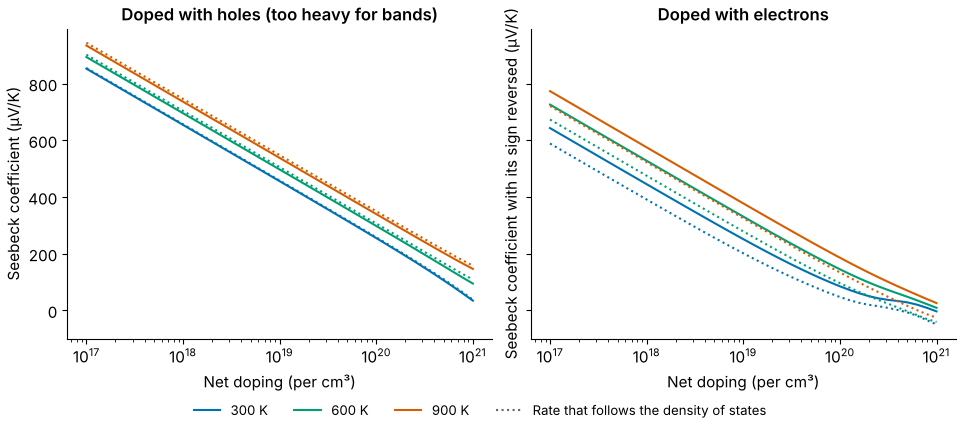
The Seebeck coefficient of Cs3K4Hg9Au2Cl27 (S2) from its bands alone, for grains side by side. Solid lines give every carrier the same time between collisions, and dotted ones a rate of scattering in proportion to the density of states. Where the carriers are too heavy for bands, the values are only formal.

With holes, which are too heavy for band transport, so that these are formal values, BoltzTraP2's sums give the following, with S in μV/K:

| T (K) | Net doping per cm³ | Fermi level into the band (eV) | S xx | S yy | S zz | Mean S | Mean S in the second model | σ/τ (S/(m s)) |
| --- | --- | --- | --- | --- | --- | --- | --- | --- |
| 300 | 10¹⁷ | −0.228 | +890 | +855 | +912 | +853 | +855 | 2.09×10¹⁴ |
| 300 | 3×10¹⁷ | −0.200 | +795 | +761 | +818 | +758 | +761 | 6.26×10¹⁴ |
| 300 | 10¹⁸ | −0.169 | +692 | +657 | +715 | +655 | +657 | 2.09×10¹⁵ |
| 300 | 3×10¹⁸ | −0.140 | +597 | +562 | +620 | +560 | +562 | 6.25×10¹⁵ |
| 300 | 10¹⁹ | −0.109 | +493 | +459 | +517 | +456 | +458 | 2.08×10¹⁶ |
| 300 | 3×10¹⁹ | −0.080 | +398 | +364 | +423 | +361 | +363 | 6.17×10¹⁶ |
| 300 | 10²⁰ | −0.048 | +292 | +258 | +321 | +255 | +258 | 1.98×10¹⁷ |
| 300 | 3×10²⁰ | −0.016 | +192 | +160 | +233 | +155 | +159 | 5.32×10¹⁷ |
| 300 | 10²¹ | +0.031 | +66 | +42 | +135 | +34 | +38 | 1.12×10¹⁸ |
| 600 | 10¹⁷ | −0.492 | +905 | +909 | +973 | +894 | +902 | 1.01×10¹⁴ |
| 600 | 3×10¹⁷ | −0.435 | +810 | +815 | +880 | +800 | +808 | 3.03×10¹⁴ |
| 600 | 10¹⁸ | −0.373 | +707 | +711 | +776 | +696 | +704 | 1.01×10¹⁵ |
| 600 | 3×10¹⁸ | −0.316 | +612 | +617 | +681 | +601 | +609 | 3.03×10¹⁵ |
| 600 | 10¹⁹ | −0.254 | +508 | +513 | +578 | +497 | +506 | 1.01×10¹⁶ |
| 600 | 3×10¹⁹ | −0.196 | +413 | +418 | +483 | +402 | +411 | 3.00×10¹⁶ |
| 600 | 10²⁰ | −0.133 | +308 | +314 | +380 | +298 | +307 | 9.71×10¹⁶ |
| 600 | 3×10²⁰ | −0.072 | +209 | +219 | +285 | +202 | +211 | 2.68×10¹⁷ |
| 600 | 10²¹ | +0.005 | +92 | +117 | +182 | +95 | +109 | 6.63×10¹⁷ |
| 900 | 10¹⁷ | −0.767 | +923 | +963 | +1016 | +935 | +945 | 6.63×10¹³ |
| 900 | 3×10¹⁷ | −0.682 | +829 | +868 | +922 | +840 | +850 | 1.99×10¹⁴ |
| 900 | 10¹⁸ | −0.589 | +725 | +765 | +819 | +737 | +746 | 6.62×10¹⁴ |
| 900 | 3×10¹⁸ | −0.503 | +630 | +670 | +724 | +642 | +652 | 1.99×10¹⁵ |
| 900 | 10¹⁹ | −0.410 | +527 | +567 | +621 | +538 | +548 | 6.61×10¹⁵ |
| 900 | 3×10¹⁹ | −0.324 | +432 | +472 | +526 | +444 | +453 | 1.97×10¹⁶ |
| 900 | 10²⁰ | −0.230 | +327 | +369 | +422 | +340 | +350 | 6.44×10¹⁶ |
| 900 | 3×10²⁰ | −0.140 | +230 | +276 | +328 | +246 | +256 | 1.83×10¹⁷ |
| 900 | 10²¹ | −0.032 | +120 | +181 | +227 | +147 | +158 | 5.02×10¹⁷ |

With four different tenths of the k-points left out of the fit, the mean S at 300 K and 10¹⁹ holes per cm³ is +456.1, +456.1, +456.1 and +456.2.

With electrons, BoltzTraP2's sums give the following, with S in μV/K:

| T (K) | Net doping per cm³ | Fermi level into the band (eV) | S xx | S yy | S zz | Mean S | Mean S in the second model | σ/τ (S/(m s)) |
| --- | --- | --- | --- | --- | --- | --- | --- | --- |
| 300 | 10¹⁷ | −0.129 | −646 | −646 | −636 | −643 | −589 | 4.26×10¹⁵ |
| 300 | 3×10¹⁷ | −0.101 | −552 | −551 | −542 | −549 | −494 | 1.28×10¹⁶ |
| 300 | 10¹⁸ | −0.069 | −448 | −448 | −438 | −445 | −391 | 4.26×10¹⁶ |
| 300 | 3×10¹⁸ | −0.040 | −355 | −354 | −345 | −352 | −299 | 1.27×10¹⁷ |
| 300 | 10¹⁹ | −0.005 | −255 | −254 | −244 | −252 | −202 | 4.21×10¹⁷ |
| 300 | 3×10¹⁹ | +0.035 | −170 | −170 | −156 | −166 | −121 | 1.24×10¹⁸ |
| 300 | 10²⁰ | +0.100 | −94 | −95 | −63 | −85 | −47 | 3.74×10¹⁸ |
| 300 | 3×10²⁰ | +0.200 | −43 | −50 | −3 | −38 | −10 | 8.14×10¹⁸ |
| 300 | 10²¹ | +0.370 | −2 | +30 | −20 | +3 | +49 | 1.39×10¹⁹ |
| 600 | 10¹⁷ | −0.317 | −735 | −736 | −703 | −726 | −673 | 3.61×10¹⁵ |
| 600 | 3×10¹⁷ | −0.260 | −640 | −642 | −608 | −632 | −579 | 1.08×10¹⁶ |
| 600 | 10¹⁸ | −0.198 | −537 | −538 | −504 | −528 | −475 | 3.60×10¹⁶ |
| 600 | 3×10¹⁸ | −0.140 | −442 | −444 | −410 | −434 | −381 | 1.08×10¹⁷ |
| 600 | 10¹⁹ | −0.075 | −340 | −341 | −306 | −331 | −279 | 3.56×10¹⁷ |
| 600 | 3×10¹⁹ | −0.012 | −248 | −250 | −213 | −239 | −188 | 1.04×10¹⁸ |
| 600 | 10²⁰ | +0.073 | −155 | −157 | −114 | −145 | −96 | 3.16×10¹⁸ |
| 600 | 3×10²⁰ | +0.183 | −80 | −80 | −51 | −75 | −26 | 7.36×10¹⁸ |
| 600 | 10²¹ | +0.353 | −21 | +21 | −24 | −9 | +41 | 1.24×10¹⁹ |
| 900 | 10¹⁷ | −0.531 | −783 | −781 | −748 | −774 | −721 | 2.88×10¹⁵ |
| 900 | 3×10¹⁷ | −0.446 | −689 | −686 | −654 | −679 | −627 | 8.64×10¹⁵ |
| 900 | 10¹⁸ | −0.353 | −585 | −582 | −550 | −575 | −523 | 2.88×10¹⁶ |
| 900 | 3×10¹⁸ | −0.267 | −490 | −488 | −456 | −481 | −428 | 8.61×10¹⁶ |
| 900 | 10¹⁹ | −0.172 | −387 | −384 | −352 | −378 | −325 | 2.85×10¹⁷ |
| 900 | 3×10¹⁹ | −0.082 | −294 | −291 | −259 | −285 | −232 | 8.34×10¹⁷ |
| 900 | 10²⁰ | +0.027 | −195 | −191 | −161 | −186 | −134 | 2.56×10¹⁸ |
| 900 | 3×10²⁰ | +0.151 | −113 | −102 | −88 | −104 | −51 | 6.18×10¹⁸ |
| 900 | 10²¹ | +0.335 | −42 | +2 | −29 | −26 | +26 | 1.11×10¹⁹ |

With four different tenths of the k-points left out of the fit, the mean S at 300 K and 10¹⁹ electrons per cm³ is −251.2, −251.2, −251.6 and −251.7.

### Limits

The error bar on a Seebeck coefficient from the bands alone is its largest change when a tenth of the k-points is left out of the fit. That covers the sampling alone, and not the functional or the model. Two of the holes' bands meet within 0.1 eV of the edge. The series rounds such a crossing, which can move the mass by more than its error bar. Spin–orbit coupling is left out of S2, though heavy elements make up much of a band edge in the run that relaxed the cell, so that side's mass is uncertain. No power factor is given for holes. The holes' conductivity mass is over 3 electron masses, so they would go only about an atomic spacing between collisions, and band transport doesn't describe them. No power factor is given for electrons. It would need the static permittivity and the elastic constants of this cell from DFT. The holes are so heavy that they may hop, and the Seebeck coefficient of a band then doesn't apply. The bands are taken as rigid, and as they are at 0 K. Whether the crystal can be doped so far, or survives these temperatures, isn't decided here.
